# Simulated properties of NaFeCuO2, polymorph S1 (part 3 of 3)

The nominal charges in NaFeCuO2 are Na +1, Fe +2, Cu +1 and O -2. A structure search gave the polymorphs and their orderings their names. “The learned potential” is the interatomic potential of that search. PET-MAD and PET-OMat are open learned potentials, and are named wherever they're used. Our DFT code, like VASP, is a plane-wave DFT code. These logs supplement a report on the compound, whose other calculations supply the inputs that aren't derived here.

S107, an ordered state of polymorph S1, as relaxed in r²SCAN+rVV10 with no U, in fractional coordinates:
P1; a 3.006, b 15.359, c 15.698, α 104.0, β 90.0, γ 95.6
Na 0.476 0.923 0.407
Na 0.651 0.280 0.371
Na 0.292 0.555 0.415
Na 0.976 0.925 0.241
Na 0.146 0.268 0.196
Na 0.473 0.920 0.072
Na 0.641 0.260 0.021
Na 0.970 0.912 0.899
Na 0.789 0.550 0.594
Na 0.468 0.908 0.731
Na 0.971 0.914 0.569
Na 0.150 0.280 0.549
Fe 0.065 0.105 0.392
Fe 0.889 0.748 0.088
Fe 0.562 0.100 0.223
Fe 0.883 0.737 0.416
Fe 0.058 0.090 0.053
Fe 0.390 0.750 0.254
Fe 0.556 0.087 0.886
Fe 0.378 0.728 0.578
Fe 0.059 0.091 0.722
Fe 0.385 0.741 0.920
Fe 0.563 0.100 0.558
Fe 0.879 0.729 0.749
Cu 0.290 0.548 0.992
Cu 0.734 0.435 0.220
Cu 0.296 0.560 0.245
Cu 0.231 0.430 0.098
Cu 0.793 0.555 0.120
Cu 0.660 0.289 0.841
Cu 0.728 0.423 0.972
Cu 0.159 0.286 0.718
Cu 0.224 0.417 0.847
Cu 0.788 0.545 0.866
Cu 0.723 0.414 0.723
Cu 0.287 0.544 0.741
O 0.529 0.032 0.320
O 0.922 0.816 0.990
O 0.352 0.676 0.018
O 0.102 0.180 0.295
O 0.026 0.025 0.153
O 0.924 0.819 0.328
O 0.348 0.666 0.342
O 0.597 0.168 0.124
O 0.028 0.030 0.484
O 0.425 0.822 0.161
O 0.855 0.679 0.182
O 0.603 0.182 0.465
O 0.020 0.014 0.811
O 0.418 0.807 0.491
O 0.840 0.651 0.506
O 0.594 0.162 0.796
O 0.524 0.020 0.647
O 0.417 0.805 0.819
O 0.848 0.666 0.850
O 0.099 0.172 0.632
O 0.521 0.015 0.982
O 0.913 0.797 0.652
O 0.338 0.646 0.680
O 0.091 0.158 0.958
Na has 3 or 6 O at 2.22–2.46 Å; Fe has 6 O at 2.01–2.26 Å; Cu has 0 or 1 O at 1.89–2.02 Å; Cu–Cu contacts of 2.39–2.48 Å.
By those neighbours, the Na polyhedra share corners and edges with one another and form chains and sheets; the Fe polyhedra share edges with one another and form sheets; no two Cu share an anion. All the bonds between cations and anions together form isolated groups and sheets.

A calculation below may use another cell or other axes, or relax the structure again.

## Field gradients and hyperfine fields at the nuclei of NaFeCuO2, polymorph S1

A nucleus with a spin above 1/2 isn't spherical, so its energy depends on its direction in the gradient of the electric field at its site. That gradient is a traceless tensor, zero at a cubic site, and comes mostly from the atom's own p and d electrons close to the nucleus. It is therefore a sensitive mark of how a site is bonded. Its principal values are ordered so that |Vxx| ≤ |Vyy| ≤ |Vzz|, and it is described by Vzz and the asymmetry η = |Vxx − Vyy|/|Vzz|. The sign of Vzz means little where η is near 1.

VASP finds the tensor from the all-electron density that the PAW method rebuilds inside each atom. The structures are held as they were relaxed in r²SCAN+rVV10, and the dispersion term, which hardly touches the density, is left out here. Each run is made in r²SCAN and again in LAK, a meta-GGA of another design, and the difference is the error bar. Each functional has its own zero of total energy, so the two energies can't be compared. The bar shows how far a value hangs on the functional, and leaves out the error of the structure, vibrations and spin–orbit coupling. Like atoms' values are averaged. A gradient under 0.005×10²¹ V/m² is within the numerical noise, and gets no η or coupling.

The coupling C_Q = eQVzz/h sets the levels of H = h C_Q [3Iz² − I(I + 1) + η(Ix² − Iy²)]/(4I(2I − 1)), whose transitions in no magnetic field are the lines of quadrupole resonance. Nuclear constants, which are inputs: ¹⁷O, spin 5/2, Q = -25.6 mb; ²³Na, spin 3/2, Q = 104 mb; ⁶³Cu, spin 3/2, Q = -220 mb; ⁵⁷Fe's excited level, Q = 160 mb, Eγ = 14.41 keV.

In a magnet, the spin density at and around a nucleus gives it a field. The contact part has a share from the valence electrons and one from the core, which their exchange polarises. VASP estimates the core's share afterwards, and in PBE whatever the valence's functional. The field at an ion with a large moment also hangs strongly on how exchange is treated, so it is far less sure than the change between two meta-GGAs says. The core here is only what the PAW file freezes, so a semicore s shell that the file treats as valence counts in the valence share. The two shares have opposite signs at an ion with a large moment. The dipolar part, from the spin density round the nucleus, is a traceless tensor, of which the principal value of largest size is given. The orbital part is left out.

Polymorph S1, in its structure S107, has the space group P1 and 60 atoms in its cell. Taken as metals: NaFeCuO2, Cu. Within 0.1 Å S107 has the symmetry Cm, so small splittings between sites which that makes alike may be left over from the relaxation.

Spins in S107 are collinear and opposed, the lowest order found in this cell; in NaFeO2 are parallel (ferromagnetic), as relaxed, which need not be the lowest order. The atoms of S107 stay where they were relaxed with parallel spins, and ± leaves out relaxing them again. No phase here has a Hubbard U.

For reference, NaFeO2 and Cu are relaxed in the same way and put through the same calculation. They made up the lowest mixture of competing phases at 0 K in the learned potential of the structure search. DFT may favour another mixture, so a sample that split could hold other phases, with other spectra.

### NaFeCuO2, polymorph S1, ordering S107

Within 0.02 Å its space group is P1, and its cell of 60 atoms has these vectors in Å, which fix x, y and z: a₁ = (3.0059, 0.0000, 0.0000); a₂ = (-1.4875, 15.2873, 0.0000); a₃ = (-0.0007, -3.8173, 15.2272). Each atom's number in VASP's tables for this cell (a supercell has its own), its site and its fractional coordinates are:

```
  1 O1    0.52892 0.03208 0.32020
  2 O2    0.92224 0.81609 0.99041
  3 O3    0.35234 0.67568 0.01758
  4 O4    0.10173 0.17964 0.29513
  5 O5    0.02570 0.02548 0.15270
  6 O6    0.92420 0.81915 0.32849
  7 O7    0.34804 0.66627 0.34153
  8 O8    0.59650 0.16824 0.12368
  9 O9    0.02815 0.02984 0.48438
 10 O10   0.42541 0.82232 0.16075
 11 O11   0.85480 0.67872 0.18176
 12 O12   0.60312 0.18247 0.46524
 13 O13   0.02017 0.01354 0.81143
 14 O14   0.41833 0.80708 0.49065
 15 O15   0.83995 0.65071 0.50558
 16 O16   0.59378 0.16197 0.79590
 17 O17   0.52372 0.02037 0.64701
 18 O18   0.41699 0.80478 0.81878
 19 O19   0.84839 0.66583 0.85045
 20 O20   0.09900 0.17229 0.63154
 21 O21   0.52081 0.01543 0.98169
 22 O22   0.91350 0.79729 0.65245
 23 O23   0.33809 0.64627 0.68045
 24 O24   0.09110 0.15802 0.95786
 25 Na1   0.47557 0.92344 0.40691
 26 Na2   0.65054 0.27970 0.37150
 27 Na3   0.29177 0.55453 0.41473
 28 Na4   0.97617 0.92550 0.24140
 29 Na5   0.14625 0.26764 0.19561
 30 Na6   0.47346 0.92002 0.07167
 31 Na7   0.64088 0.25995 0.02128
 32 Na8   0.96995 0.91218 0.89928
 33 Na9   0.78906 0.54967 0.59366
 34 Na10  0.46806 0.90803 0.73149
 35 Na11  0.97134 0.91391 0.56890
 36 Na12  0.15004 0.27978 0.54950
 37 Fe1   0.06522 0.10532 0.39216
 38 Fe2   0.88885 0.74814 0.08758
 39 Fe3   0.56242 0.09992 0.22277
 40 Fe4   0.88330 0.73709 0.41580
 41 Fe5   0.05758 0.09006 0.05251
 42 Fe6   0.39012 0.74963 0.25386
 43 Fe7   0.55632 0.08714 0.88612
 44 Fe8   0.37831 0.72765 0.57823
 45 Fe9   0.05867 0.09145 0.72241
 46 Fe10  0.38546 0.74087 0.91962
 47 Fe11  0.56300 0.09993 0.55841
 48 Fe12  0.87930 0.72877 0.74904
 49 Cu1   0.29029 0.54828 0.99227
 50 Cu2   0.73360 0.43497 0.22000
 51 Cu3   0.29581 0.56007 0.24523
 52 Cu4   0.23125 0.43015 0.09793
 53 Cu5   0.79328 0.55526 0.11965
 54 Cu6   0.66034 0.28907 0.84146
 55 Cu7   0.72813 0.42320 0.97160
 56 Cu8   0.15896 0.28591 0.71785
 57 Cu9   0.22422 0.41682 0.84665
 58 Cu10  0.78770 0.54469 0.86566
 59 Cu11  0.72260 0.41414 0.72324
 60 Cu12  0.28682 0.54397 0.74131
```

| Site | Atoms in the cell | Neighbours (within 1.2 times either atom's nearest, as they are or scaled by covalent radii, with no atom but hydrogen between; a cation among anions lists only those) |
| --- | --- | --- |
| O1 | 1 | 3 Fe at 2.04 Å; 3 Na at 2.34–2.39 Å |
| O2 | 1 | 3 Fe at 2.04–2.05 Å; 3 Na at 2.29–2.33 Å |
| O3 | 1 | 1 Cu at 1.89 Å; 3 Fe at 2.02 Å |
| O4 | 1 | 3 Fe at 2.09–2.11 Å; 3 Na at 2.27–2.30 Å |
| O5 | 1 | 3 Fe at 2.04–2.05 Å; 3 Na at 2.30–2.34 Å |
| O6 | 1 | 3 Fe at 2.04–2.07 Å; 3 Na at 2.32–2.37 Å |
| O7 | 1 | 1 Cu at 1.93 Å; 3 Fe at 2.04–2.09 Å; 1 Na at 2.28 Å |
| O8 | 1 | 3 Fe at 2.07 Å; 3 Na at 2.24–2.38 Å |
| O9 | 1 | 3 Fe at 2.04–2.06 Å; 3 Na at 2.33–2.46 Å |
| O10 | 1 | 3 Fe at 2.04–2.06 Å; 3 Na at 2.28–2.32 Å |
| O11 | 1 | 1 Cu at 1.90 Å; 3 Fe at 2.02–2.03 Å |
| O12 | 1 | 3 Fe at 2.07–2.15 Å; 3 Na at 2.29–2.33 Å |
| O13 | 1 | 3 Fe at 2.04–2.06 Å; 3 Na at 2.31–2.34 Å |
| O14 | 1 | 3 Fe at 2.04 Å; 3 Na at 2.34–2.46 Å |
| O15 | 1 | 3 Fe at 2.07–2.15 Å; 3 Na at 2.31–2.33 Å |
| O16 | 1 | 1 Cu at 1.90 Å; 3 Fe at 2.03–2.04 Å |
| O17 | 1 | 3 Fe at 2.05–2.06 Å; 3 Na at 2.33–2.41 Å |
| O18 | 1 | 3 Fe at 2.05–2.05 Å; 3 Na at 2.33–2.35 Å |
| O19 | 1 | 1 Cu at 1.92 Å; 3 Fe at 2.04–2.05 Å |
| O20 | 1 | 1 Cu at 1.93 Å; 3 Fe at 2.04–2.10 Å; 1 Na at 2.32 Å |
| O21 | 1 | 3 Fe at 2.04–2.06 Å; 3 Na at 2.26–2.33 Å |
| O22 | 1 | 3 Fe at 2.03–2.04 Å; 3 Na at 2.37–2.46 Å |
| O23 | 1 | 1 Cu at 2.02 Å; 3 Fe at 2.08–2.26 Å; 2 Na at 2.30 Å |
| O24 | 1 | 3 Fe at 2.01–2.03 Å; 2 Na at 2.22 Å |
| Na1 | 1 | 6 O at 2.32–2.46 Å |
| Na2 | 1 | 3 O at 2.27–2.33 Å |
| Na3 | 1 | 3 O at 2.28–2.33 Å |
| Na4 | 1 | 6 O at 2.30–2.37 Å |
| Na5 | 1 | 3 O at 2.24–2.30 Å |
| Na6 | 1 | 6 O at 2.26–2.34 Å |
| Na7 | 1 | 3 O at 2.22–2.38 Å |
| Na8 | 1 | 6 O at 2.29–2.35 Å |
| Na9 | 1 | 3 O at 2.30–2.31 Å |
| Na10 | 1 | 6 O at 2.33–2.41 Å |
| Na11 | 1 | 6 O at 2.33–2.46 Å |
| Na12 | 1 | 3 O at 2.29–2.32 Å |
| Fe1 | 1 | 6 O at 2.04–2.11 Å |
| Fe2 | 1 | 6 O at 2.02–2.06 Å |
| Fe3 | 1 | 6 O at 2.04–2.09 Å |
| Fe4 | 1 | 6 O at 2.04–2.15 Å |
| Fe5 | 1 | 6 O at 2.01–2.07 Å |
| Fe6 | 1 | 6 O at 2.03–2.09 Å |
| Fe7 | 1 | 6 O at 2.03–2.06 Å |
| Fe8 | 1 | 6 O at 2.03–2.26 Å |
| Fe9 | 1 | 6 O at 2.04–2.10 Å |
| Fe10 | 1 | 6 O at 2.03–2.05 Å |
| Fe11 | 1 | 6 O at 2.04–2.15 Å |
| Fe12 | 1 | 6 O at 2.04–2.09 Å |
| Cu1 | 1 | 1 O at 1.89 Å |
| Cu2 | 1 | 5 Cu at 2.39–2.70 Å; 2 Na at 2.90–2.92 Å |
| Cu3 | 1 | 1 O at 1.93 Å |
| Cu4 | 1 | 8 Cu at 2.39–2.73 Å; 3 Na at 2.98–3.22 Å |
| Cu5 | 1 | 1 O at 1.90 Å |
| Cu6 | 1 | 1 O at 1.90 Å |
| Cu7 | 1 | 9 Cu at 2.39–2.78 Å; 1 Na at 2.79 Å |
| Cu8 | 1 | 1 O at 1.93 Å |
| Cu9 | 1 | 11 Cu at 2.43–2.84 Å |
| Cu10 | 1 | 1 O at 1.92 Å |
| Cu11 | 1 | 7 Cu at 2.44–2.61 Å; 1 Na at 3.24 Å |
| Cu12 | 1 | 1 O at 2.02 Å |

The main run is in r²SCAN, on a 14×3×3 mesh of k-points. Its settings, its last cycles and its gradients are:

```
ENCUT = 600
LASPH = True
EDIFF = 1.2e-05
ISMEAR = 0
SIGMA = 0.1
ISPIN = 2
METAGGA = R2SCAN
LEFG = True
LHYPERFINE = True
NGYROMAG = 1 1 1 1

       N       E                     dE             d eps       ncg     rms          rms(c)
DAV:  27    -0.579280307459E+03   -0.41753E-05   -0.14989E-04125805   0.142E-01    0.384E-02
DAV:  28    -0.579280328916E+03   -0.21457E-04   -0.92754E-05 97785   0.884E-02    0.328E-02
DAV:  29    -0.579280335186E+03   -0.62702E-05   -0.27183E-05 71865   0.887E-02
   1 F= -.57928034E+03 E0= -.57924434E+03  d E =-.719965E-01  mag=    19.4440

Electric field gradients (V/A^2)
---------------------------------------------------------------------
 ion       V_xx      V_yy      V_zz      V_xy      V_xz      V_yz
---------------------------------------------------------------------
   1       3.094    -6.700     3.606    -0.022     0.003    -2.310
   2       5.149   -12.695     7.546     0.003    -0.020    -2.925
   3     -20.294    35.193   -14.898    -0.040    -0.049    12.283
   4      -1.611     0.007     1.604    -0.088    -0.044    -0.761
   5       4.722   -11.477     6.755     0.006    -0.016     0.542
   6       2.863    -6.449     3.586     0.053    -0.005   -10.791
   7     -18.215     6.328    11.886     0.051    -0.099    25.104
   8      -0.426    -4.719     5.145     0.064     0.011    -2.621
   9       1.597    -2.354     0.758    -0.049     0.049    -4.788
  10       4.728   -11.552     6.824    -0.063     0.034    -4.174
  11     -15.583    24.119    -8.535    -0.017     0.054    17.298
  12      -1.384     4.344    -2.960    -0.150    -0.004    -2.593
  13       3.891    -7.337     3.446    -0.003    -0.038    -5.247
  14       2.890    -2.828    -0.062     0.091    -0.003    -6.230
  15      -2.617     6.458    -3.842     0.115    -0.002    -2.981
  16     -17.676    27.067    -9.391     0.166     0.106    14.010
  17       1.858    -3.206     1.347    -0.005     0.003    -5.416
  18       3.992   -11.268     7.276    -0.008    -0.015     1.102
  19     -17.731    30.070   -12.339    -0.008    -0.080     4.359
  20     -18.898    14.916     3.982     0.301     0.199    23.668
  21       4.442   -12.662     8.220    -0.030    -0.027    -1.113
  22      -0.209    -4.588     4.798     0.053    -0.014    -7.217
  23     -19.878    29.939   -10.061     0.156     0.074   -20.517
  24       2.627    -8.142     5.515    -0.119    -0.035    -2.591
  25       1.771    -9.409     7.638    -0.018    -0.041    -9.599
  26       4.864    -8.270     3.405    -0.055    -0.078    -4.035
  27       8.508    -5.173    -3.336     0.010     0.070    -5.547
  28       5.289    -9.263     3.974    -0.017    -0.041    -4.264
  29       6.608   -15.016     8.408     0.005     0.076    -3.449
  30       8.468    -9.322     0.854    -0.010    -0.018     0.792
  31       4.680   -12.878     8.198    -0.079    -0.113    -8.151
  32       7.837    -9.432     1.595    -0.036    -0.026    -0.761
  33       9.470    -8.532    -0.938     0.060     0.128     3.714
  34       5.831   -11.639     5.808    -0.027    -0.018    -5.020
  35       1.446    -9.734     8.288    -0.010    -0.017   -11.372
  36       5.979    -2.947    -3.032    -0.064    -0.156    -8.354
  37      -6.282     5.235     1.046    -0.031    -0.097    -6.345
  38      -5.442    14.582    -9.140     0.258     0.205     4.965
  39      -1.950     7.246    -5.296    -0.105    -0.125    -0.579
  40     -18.906    21.099    -2.193     0.012     0.197   -22.286
  41       1.550     8.143    -9.693     0.015     0.001    11.398
  42      -7.113    12.620    -5.507    -0.026    -0.018    -1.998
  43      -7.389    12.359    -4.970    -0.265    -0.266     3.647
  44       8.879    -2.803    -6.077     0.020     0.162   -20.971
  45      -7.756    10.212    -2.456    -0.013     0.033    -1.301
  46      -8.313    15.288    -6.975    -0.278    -0.217     3.590
  47      -7.334     6.840     0.494     0.183     0.212   -10.021
  48      -2.579     9.185    -6.606     0.156     0.186    -4.333
  49      36.724   -53.857    17.133     0.148     0.022   -16.313
  50     -18.729    12.541     6.187    -0.074    -0.002    -0.830
  51      27.885   -10.343   -17.541     0.041     0.034   -57.329
  52      -9.944    21.130   -11.186    -0.048    -0.022     5.686
  53      25.661   -34.599     8.937    -0.053    -0.041   -40.380
  54      26.194   -66.095    39.901    -0.508    -0.201   -38.874
  55     -11.527    31.442   -19.916    -0.021     0.020    -4.341
  56      27.139   -24.727    -2.413    -0.364    -0.402   -58.353
  57     -10.648     4.143     6.505     0.015     0.020    -6.508
  58      25.170   -59.416    34.246    -0.089     0.047     7.920
  59     -12.480    -7.195    19.674    -0.028    -0.021    -2.999
  60      28.815   -45.895    17.080    -0.058     0.088    29.371
```

For an error bar it is repeated in LAK, on a 14×3×3 mesh of k-points. Its settings, its last cycles and its gradients are:

```
ENCUT = 600
LASPH = True
EDIFF = 1.2e-05
ISMEAR = 0
SIGMA = 0.1
ISPIN = 2
METAGGA = LAK
LEFG = True
LHYPERFINE = True
NGYROMAG = 1 1 1 1

       N       E                     dE             d eps       ncg     rms          rms(c)
DAV:  30    -0.469761006722E+02    0.34638E-03   -0.13394E-04128220   0.149E-01    0.262E-02
DAV:  31    -0.469760432436E+02    0.57429E-04   -0.50841E-05 89280   0.818E-02    0.156E-02
DAV:  32    -0.469760442333E+02   -0.98973E-06   -0.28551E-05 78390   0.522E-02
   1 F= -.46976044E+02 E0= -.46941782E+02  d E =-.685243E-01  mag=    19.4814

Electric field gradients (V/A^2)
---------------------------------------------------------------------
 ion       V_xx      V_yy      V_zz      V_xy      V_xz      V_yz
---------------------------------------------------------------------
   1       2.380    -5.468     3.088    -0.023     0.008    -1.958
   2       4.444   -11.702     7.258     0.010    -0.020    -2.510
   3     -18.250    31.722   -13.471    -0.026    -0.039    11.288
   4      -1.837     0.509     1.328    -0.076    -0.038    -0.680
   5       3.977   -10.327     6.350     0.010    -0.013     0.916
   6       1.971    -5.043     3.072     0.053    -0.010   -10.071
   7     -17.350     5.509    11.842     0.055    -0.097    22.561
   8      -0.716    -4.173     4.889     0.072     0.017    -2.530
   9       1.033    -0.993    -0.040    -0.046     0.053    -4.430
  10       3.838   -10.314     6.477    -0.059     0.034    -3.815
  11     -14.020    21.351    -7.330    -0.021     0.057    16.203
  12      -1.572     3.986    -2.413    -0.144     0.004    -2.070
  13       3.074    -6.128     3.054     0.002    -0.036    -4.539
  14       1.873    -0.768    -1.105     0.090    -0.004    -5.732
  15      -2.463     5.914    -3.450     0.126     0.004    -2.783
  16     -15.993    24.389    -8.396     0.160     0.106    13.327
  17       1.121    -1.633     0.512    -0.003     0.003    -4.761
  18       3.142    -9.947     6.805    -0.010    -0.018     1.660
  19     -16.090    27.108   -11.018    -0.007    -0.068     3.076
  20     -17.553    13.325     4.227     0.285     0.211    21.646
  21       3.770   -11.625     7.855    -0.027    -0.021    -0.564
  22      -0.677    -3.231     3.909     0.051    -0.011    -6.432
  23     -18.776    27.112    -8.336     0.150     0.071   -19.368
  24       2.471    -7.482     5.011    -0.110    -0.035    -2.130
  25       1.403    -8.739     7.336    -0.024    -0.047    -9.272
  26       5.267    -8.914     3.647    -0.074    -0.084    -5.315
  27       8.820    -6.596    -2.224     0.011     0.059    -4.775
  28       4.971    -8.625     3.654    -0.015    -0.048    -3.999
  29       7.230   -15.874     8.644    -0.007     0.087    -3.448
  30       8.157    -8.737     0.580    -0.008    -0.012     1.012
  31       4.690   -12.955     8.264    -0.100    -0.134    -9.145
  32       7.511    -8.791     1.281    -0.030    -0.024    -0.549
  33       9.694    -8.489    -1.204     0.062     0.118     2.040
  34       5.435   -10.936     5.501    -0.023    -0.026    -4.746
  35       1.172    -9.119     7.947    -0.009    -0.014   -10.859
  36       6.326    -4.098    -2.228    -0.079    -0.161    -7.586
  37      -0.720    -1.766     2.486     0.014    -0.030    -5.689
  38      -0.164     2.932    -2.768     0.146     0.124     0.022
  39       1.109    -0.658    -0.451    -0.056    -0.059    -2.752
  40     -10.877    11.123    -0.246    -0.102     0.022   -18.382
  41       3.879    -0.654    -3.225     0.015     0.001     5.046
  42       0.177     2.610    -2.787    -0.025     0.011    -3.156
  43      -1.201     0.716     0.486    -0.123    -0.144     0.686
  44       8.944    -0.712    -8.232    -0.052    -0.090   -19.921
  45      -0.465     0.971    -0.506    -0.004     0.032    -2.234
  46      -2.820     3.123    -0.303    -0.143    -0.117    -0.044
  47       0.063     0.197    -0.261     0.113     0.138    -8.249
  48      -0.417     2.685    -2.268     0.061     0.073    -6.100
  49      42.271   -60.808    18.537     0.120     0.035   -18.348
  50     -24.294    15.114     9.180    -0.088     0.004    -1.267
  51      31.984   -13.792   -18.192     0.013     0.021   -64.602
  52      -9.742    22.329   -12.587    -0.098    -0.003     6.579
  53      29.057   -38.734     9.678    -0.051    -0.031   -45.040
  54      29.470   -73.451    43.981    -0.551    -0.201   -41.799
  55     -13.280    35.834   -22.554    -0.017     0.023    -4.375
  56      30.810   -28.902    -1.907    -0.345    -0.428   -64.701
  57     -11.150     5.458     5.692     0.015     0.049    -7.648
  58      27.716   -65.639    37.923    -0.081     0.065     9.241
  59     -16.579    -6.185    22.764    -0.015    -0.058    -2.727
  60      31.281   -51.907    20.626    -0.040     0.148    31.531
```

VASP's hyperfine couplings need a net moment, so for those the cell is run in r²SCAN with its spins parallel, as a strong field would leave them.

```
       N       E                     dE             d eps       ncg     rms          rms(c)
DAV:  26    -0.579286239812E+03    0.16338E-04   -0.46590E-04171015   0.200E-01    0.698E-02
DAV:  27    -0.579286223523E+03    0.16290E-04   -0.10190E-04110295   0.138E-01    0.437E-02
DAV:  28    -0.579286225497E+03   -0.19736E-05   -0.60261E-05 90885   0.107E-01
   1 F= -.57928623E+03 E0= -.57925280E+03  d E =-.668586E-01  mag=    58.4074
```

In r²SCAN, every nucleus was given a gyromagnetic ratio of 1 MHz/T, so a coupling in MHz, times half of the cell's moment of 58.407 μB, is a field in tesla.

```
Fermi contact (isotropic) hyperfine coupling parameter (MHz)
 -------------------------------------------------------------
  ion      A_pw      A_1PS     A_1AE     A_1c      A_tot
 -------------------------------------------------------------
   1       0.178     0.178     0.690    -0.156     0.690
   2       0.175     0.175     0.684    -0.153     0.684
   3       0.159     0.158     0.706    -0.133     0.706
   4       0.157     0.157     0.648    -0.135     0.648
   5       0.178     0.178     0.694    -0.156     0.694
   6       0.175     0.175     0.688    -0.152     0.688
   7       0.152     0.152     0.687    -0.127     0.687
   8       0.166     0.166     0.675    -0.143     0.675
   9       0.176     0.176     0.687    -0.154     0.687
  10       0.175     0.175     0.690    -0.152     0.690
  11       0.156     0.156     0.707    -0.130     0.707
  12       0.156     0.156     0.641    -0.135     0.641
  13       0.176     0.176     0.690    -0.154     0.690
  14       0.177     0.177     0.685    -0.155     0.685
  15       0.153     0.153     0.632    -0.131     0.632
  16       0.159     0.159     0.703    -0.134     0.703
  17       0.175     0.175     0.685    -0.152     0.685
  18       0.177     0.177     0.690    -0.155     0.690
  19       0.149     0.149     0.668    -0.125     0.668
  20       0.151     0.151     0.676    -0.126     0.676
  21       0.180     0.180     0.704    -0.157     0.704
  22       0.172     0.172     0.675    -0.150     0.675
  23       0.136     0.136     0.616    -0.114     0.616
  24       0.186     0.186     0.712    -0.163     0.712
  25       0.001     0.001     0.047    -0.002     0.047
  26       0.001     0.001     0.029    -0.001     0.029
  27       0.001     0.001     0.026    -0.001     0.026
  28       0.001     0.001     0.047    -0.002     0.047
  29       0.001     0.001     0.026    -0.001     0.026
  30       0.001     0.001     0.046    -0.001     0.046
  31       0.000     0.000     0.018    -0.001     0.018
  32       0.001     0.001     0.047    -0.002     0.047
  33       0.001     0.001     0.024    -0.001     0.024
  34       0.001     0.001     0.046    -0.002     0.046
  35       0.001     0.001     0.048    -0.002     0.048
  36       0.000     0.000     0.023    -0.001     0.023
  37       2.159     2.158     2.668    -3.653     2.669
  38       2.158     2.156     2.732    -3.649     2.733
  39       2.163     2.162     2.683    -3.659     2.685
  40       2.135     2.134     2.657    -3.609     2.658
  41       2.174     2.173     2.737    -3.679     2.738
  42       2.149     2.148     2.710    -3.634     2.711
  43       2.171     2.170     2.742    -3.673     2.744
  44       2.125     2.124     2.650    -3.592     2.651
  45       2.153     2.151     2.691    -3.640     2.692
  46       2.158     2.157     2.725    -3.650     2.727
  47       2.147     2.146     2.673    -3.631     2.674
  48       2.157     2.155     2.674    -3.648     2.675
  49       0.015     0.015     0.006    -0.006     0.006
  50       0.001     0.001     0.047    -0.000     0.047
  51       0.032     0.032    -0.037    -0.015    -0.037
  52      -0.004    -0.004     0.030     0.002     0.030
  53       0.020     0.020    -0.006    -0.009    -0.006
  54       0.015     0.015    -0.019    -0.006    -0.019
  55      -0.008    -0.008     0.048     0.004     0.048
  56       0.022     0.022    -0.049    -0.010    -0.049
  57      -0.014    -0.014     0.040     0.007     0.040
  58       0.011     0.011     0.010    -0.004     0.010
  59      -0.003    -0.003     0.032     0.002     0.032
  60       0.015     0.015    -0.084    -0.007    -0.084

Dipolar hyperfine coupling parameters (MHz)
 ---------------------------------------------------------------------
  ion      A_xx      A_yy      A_zz      A_xy      A_xz      A_yz
 ---------------------------------------------------------------------
   1       0.016    -0.032     0.016    -0.000    -0.000    -0.009
   2       0.017    -0.025     0.008    -0.000    -0.000    -0.009
   3       0.038    -0.076     0.038     0.000     0.000    -0.023
   4       0.017    -0.031     0.013    -0.000     0.000    -0.012
   5       0.019    -0.028     0.009    -0.000    -0.000    -0.005
   6       0.011    -0.025     0.014    -0.000    -0.000    -0.020
   7       0.023    -0.027     0.004     0.000     0.000    -0.036
   8       0.019    -0.034     0.015    -0.000    -0.000    -0.009
   9       0.013    -0.031     0.018     0.000     0.000    -0.018
  10       0.015    -0.026     0.011     0.000     0.000    -0.014
  11       0.034    -0.055     0.021    -0.000    -0.000    -0.034
  12       0.016    -0.027     0.011    -0.000     0.000    -0.015
  13       0.012    -0.025     0.013    -0.000    -0.000    -0.015
  14       0.010    -0.031     0.021    -0.000     0.000    -0.024
  15       0.010    -0.017     0.008     0.000     0.000    -0.020
  16       0.035    -0.057     0.022    -0.000    -0.000    -0.034
  17       0.013    -0.031     0.017     0.000     0.000    -0.019
  18       0.018    -0.032     0.013     0.000     0.000    -0.005
  19       0.033    -0.063     0.030    -0.000    -0.000    -0.007
  20       0.027    -0.035     0.008    -0.000    -0.000    -0.036
  21       0.016    -0.022     0.006     0.000     0.000    -0.008
  22       0.011    -0.035     0.024     0.000     0.000    -0.015
  23       0.026    -0.036     0.010    -0.000     0.000     0.003
  24       0.017    -0.033     0.016    -0.000    -0.000    -0.016
  25      -0.009     0.015    -0.006     0.000     0.000     0.008
  26      -0.009     0.017    -0.008     0.000     0.000     0.008
  27      -0.010     0.017    -0.008     0.000    -0.000     0.007
  28      -0.009     0.016    -0.008     0.000     0.000     0.006
  29      -0.009     0.016    -0.008    -0.000    -0.000     0.006
  30      -0.009     0.017    -0.008     0.000     0.000     0.004
  31      -0.009     0.016    -0.008     0.000     0.000     0.007
  32      -0.009     0.017    -0.008     0.000     0.000     0.005
  33      -0.010     0.017    -0.007    -0.000    -0.000     0.007
  34      -0.009     0.016    -0.007     0.000    -0.000     0.006
  35      -0.009     0.015    -0.006    -0.000     0.000     0.009
  36      -0.009     0.017    -0.008     0.000     0.000     0.007
  37       0.037    -0.063     0.026     0.000     0.000    -0.022
  38       0.026    -0.057     0.031    -0.000    -0.000    -0.019
  39       0.029    -0.060     0.031     0.000     0.000    -0.028
  40       0.045    -0.072     0.027    -0.001    -0.001    -0.007
  41       0.026    -0.056     0.030     0.000     0.000    -0.022
  42       0.045    -0.072     0.027    -0.000     0.000    -0.016
  43       0.040    -0.060     0.021     0.000     0.000    -0.015
  44       0.092    -0.097     0.005    -0.001    -0.002    -0.005
  45       0.033    -0.053     0.020     0.000     0.000    -0.016
  46       0.018    -0.050     0.032     0.000     0.000    -0.020
  47       0.040    -0.066     0.025    -0.000     0.000    -0.021
  48       0.022    -0.052     0.029    -0.000    -0.000    -0.020
  49      -0.025     0.043    -0.018    -0.000    -0.000     0.012
  50      -0.010     0.017    -0.007    -0.000     0.000     0.011
  51      -0.038     0.025     0.013     0.000    -0.000     0.025
  52      -0.008     0.011    -0.002    -0.000    -0.000     0.007
  53      -0.034     0.035    -0.001     0.000     0.000     0.023
  54      -0.027     0.037    -0.009     0.000     0.000     0.023
  55      -0.007     0.013    -0.006     0.000    -0.000     0.000
  56      -0.033     0.028     0.005     0.000     0.000     0.023
  57      -0.008     0.006     0.002    -0.000    -0.000     0.001
  58      -0.021     0.036    -0.015     0.000    -0.000    -0.005
  59      -0.014     0.013     0.001     0.000     0.000     0.008
  60      -0.016     0.028    -0.012     0.000    -0.000    -0.015
```

VASP's hyperfine couplings need a net moment, so for those the cell is run in LAK with its spins parallel, as a strong field would leave them.

```
       N       E                     dE             d eps       ncg     rms          rms(c)
DAV:  35    -0.470245189250E+02    0.51059E-04   -0.71942E-06 61440   0.355E-02    0.101E-02
DAV:  36    -0.470245848447E+02   -0.65920E-04   -0.50807E-06 61440   0.371E-02    0.135E-02
DAV:  37    -0.470245849731E+02   -0.12841E-06   -0.41507E-06 61440   0.218E-02
   1 F= -.47024585E+02 E0= -.46992226E+02  d E =-.647187E-01  mag=    58.5469
```

In LAK, every nucleus was given a gyromagnetic ratio of 1 MHz/T, so a coupling in MHz, times half of the cell's moment of 58.547 μB, is a field in tesla.

```
Fermi contact (isotropic) hyperfine coupling parameter (MHz)
 -------------------------------------------------------------
  ion      A_pw      A_1PS     A_1AE     A_1c      A_tot
 -------------------------------------------------------------
   1       0.183     0.183     0.756    -0.158     0.756
   2       0.180     0.180     0.753    -0.155     0.753
   3       0.166     0.166     0.766    -0.137     0.766
   4       0.163     0.163     0.701    -0.139     0.701
   5       0.183     0.183     0.760    -0.158     0.760
   6       0.180     0.180     0.755    -0.154     0.755
   7       0.159     0.158     0.740    -0.131     0.740
   8       0.172     0.172     0.732    -0.147     0.732
   9       0.181     0.181     0.754    -0.156     0.754
  10       0.180     0.180     0.756    -0.155     0.757
  11       0.163     0.163     0.762    -0.134     0.763
  12       0.164     0.164     0.697    -0.140     0.698
  13       0.181     0.181     0.755    -0.156     0.755
  14       0.183     0.182     0.754    -0.157     0.754
  15       0.161     0.161     0.690    -0.138     0.690
  16       0.168     0.167     0.765    -0.140     0.765
  17       0.180     0.180     0.751    -0.155     0.751
  18       0.182     0.182     0.758    -0.157     0.758
  19       0.157     0.157     0.723    -0.131     0.723
  20       0.158     0.157     0.730    -0.131     0.730
  21       0.185     0.185     0.768    -0.159     0.769
  22       0.177     0.177     0.742    -0.152     0.742
  23       0.144     0.144     0.663    -0.120     0.663
  24       0.191     0.190     0.779    -0.165     0.779
  25       0.001     0.001     0.045    -0.002     0.045
  26       0.001     0.001     0.021    -0.001     0.021
  27       0.001     0.001     0.022    -0.001     0.022
  28       0.001     0.001     0.045    -0.001     0.045
  29       0.001     0.001     0.021    -0.000     0.021
  30       0.001     0.001     0.044    -0.001     0.044
  31       0.000     0.000     0.012    -0.000     0.012
  32       0.001     0.001     0.045    -0.001     0.045
  33       0.001     0.001     0.017    -0.001     0.017
  34       0.001     0.001     0.044    -0.002     0.044
  35       0.001     0.001     0.046    -0.002     0.046
  36       0.000     0.000     0.013    -0.000     0.013
  37       2.209     2.205     3.074    -3.712     3.078
  38       2.211     2.207     3.166    -3.715     3.170
  39       2.213     2.209     3.094    -3.719     3.098
  40       2.187     2.183     3.073    -3.672     3.076
  41       2.224     2.220     3.154    -3.738     3.158
  42       2.201     2.197     3.141    -3.697     3.146
  43       2.222     2.218     3.167    -3.734     3.171
  44       2.178     2.174     3.074    -3.656     3.078
  45       2.203     2.200     3.113    -3.702     3.117
  46       2.211     2.207     3.151    -3.715     3.155
  47       2.199     2.195     3.088    -3.695     3.092
  48       2.207     2.203     3.082    -3.709     3.086
  49       0.016     0.016     0.004    -0.007     0.004
  50       0.002     0.002     0.068    -0.001     0.068
  51       0.031     0.031    -0.041    -0.015    -0.041
  52      -0.005    -0.005     0.007     0.002     0.007
  53       0.022     0.022    -0.017    -0.010    -0.017
  54       0.019     0.019    -0.029    -0.009    -0.029
  55      -0.009    -0.009     0.045     0.005     0.045
  56       0.022     0.022    -0.023    -0.011    -0.023
  57      -0.014    -0.014     0.038     0.007     0.038
  58       0.014     0.014     0.008    -0.006     0.008
  59      -0.002    -0.002     0.031     0.001     0.031
  60       0.014     0.014    -0.071    -0.007    -0.071

Dipolar hyperfine coupling parameters (MHz)
 ---------------------------------------------------------------------
  ion      A_xx      A_yy      A_zz      A_xy      A_xz      A_yz
 ---------------------------------------------------------------------
   1       0.018    -0.035     0.017    -0.000    -0.000    -0.010
   2       0.018    -0.028     0.010    -0.000    -0.000    -0.010
   3       0.036    -0.072     0.036     0.000     0.000    -0.021
   4       0.017    -0.032     0.014    -0.000    -0.000    -0.012
   5       0.020    -0.032     0.012    -0.000    -0.000    -0.006
   6       0.013    -0.027     0.014    -0.000    -0.000    -0.021
   7       0.024    -0.028     0.004     0.000     0.000    -0.035
   8       0.020    -0.035     0.016     0.000    -0.000    -0.009
   9       0.015    -0.033     0.018     0.000     0.000    -0.018
  10       0.016    -0.029     0.012     0.000     0.000    -0.014
  11       0.033    -0.054     0.021    -0.000    -0.000    -0.032
  12       0.016    -0.027     0.010    -0.000     0.000    -0.015
  13       0.014    -0.027     0.014    -0.000    -0.000    -0.016
  14       0.012    -0.032     0.020     0.000     0.000    -0.024
  15       0.011    -0.018     0.007     0.000     0.000    -0.019
  16       0.033    -0.054     0.021    -0.000    -0.000    -0.032
  17       0.015    -0.032     0.017     0.000     0.000    -0.020
  18       0.019    -0.034     0.015     0.000     0.000    -0.006
  19       0.031    -0.060     0.029    -0.000    -0.000    -0.007
  20       0.028    -0.035     0.007    -0.000    -0.000    -0.034
  21       0.017    -0.025     0.008     0.000    -0.000    -0.009
  22       0.013    -0.038     0.024     0.000     0.000    -0.015
  23       0.026    -0.035     0.009    -0.000     0.000     0.002
  24       0.017    -0.035     0.018    -0.000    -0.000    -0.017
  25      -0.009     0.015    -0.006     0.000     0.000     0.008
  26      -0.009     0.016    -0.008     0.000     0.000     0.008
  27      -0.010     0.018    -0.008     0.000    -0.000     0.007
  28      -0.009     0.016    -0.008     0.000     0.000     0.006
  29      -0.009     0.017    -0.008    -0.000    -0.000     0.006
  30      -0.009     0.017    -0.008     0.000     0.000     0.004
  31      -0.009     0.017    -0.008     0.000     0.000     0.006
  32      -0.009     0.017    -0.008     0.000     0.000     0.005
  33      -0.010     0.017    -0.007    -0.000    -0.000     0.007
  34      -0.009     0.016    -0.007     0.000    -0.000     0.006
  35      -0.009     0.015    -0.006    -0.000     0.000     0.009
  36      -0.009     0.016    -0.008     0.000     0.000     0.007
  37       0.037    -0.063     0.026     0.000     0.000    -0.020
  38       0.029    -0.062     0.033    -0.000    -0.000    -0.021
  39       0.030    -0.063     0.033     0.000     0.000    -0.027
  40       0.046    -0.070     0.024    -0.001    -0.001    -0.006
  41       0.028    -0.060     0.032     0.000    -0.000    -0.024
  42       0.048    -0.074     0.026    -0.000    -0.000    -0.017
  43       0.041    -0.065     0.024     0.000     0.000    -0.018
  44       0.082    -0.085     0.004    -0.001    -0.002    -0.005
  45       0.037    -0.058     0.021     0.000     0.000    -0.016
  46       0.023    -0.058     0.035     0.000     0.000    -0.021
  47       0.042    -0.065     0.023    -0.000     0.000    -0.019
  48       0.023    -0.054     0.031    -0.000    -0.000    -0.019
  49      -0.028     0.049    -0.020    -0.000    -0.000     0.014
  50      -0.003     0.014    -0.011    -0.000    -0.000     0.010
  51      -0.038     0.027     0.011     0.000    -0.000     0.026
  52      -0.009     0.008     0.001    -0.000    -0.000     0.006
  53      -0.033     0.036    -0.003     0.000     0.000     0.024
  54      -0.030     0.042    -0.012     0.000     0.000     0.025
  55      -0.004     0.012    -0.008     0.000    -0.000    -0.000
  56      -0.032     0.030     0.002     0.000     0.000     0.026
  57      -0.008     0.005     0.003    -0.000    -0.000     0.002
  58      -0.023     0.040    -0.017     0.000    -0.000    -0.005
  59      -0.009     0.013    -0.003     0.000    -0.000     0.006
  60      -0.016     0.032    -0.016     0.000    -0.000    -0.013
```

At Cu6, atom 54 of the table, the tensor's principal values are 26.20, 52.63 and -78.83 V/Å². As 1 V/Å² is 10²⁰ V/m², Vzz = -7.883×10²¹ V/m², and η = |2.620 − (5.263)|/7.883 = 0.34. Its coupling is C_Q = eQVzz/h = 0.02418 × (-220) × (-7.883) = 41.932 MHz. At Fe1 the Mössbauer line splits by (e|QVzz|/2)√(1 + η²/3) c/Eγ = (160×10⁻³¹ × 0.982×10²¹/2) × 1.013 × c/(14.41×10³) = 0.17 mm/s.

| Site | Atoms | Vzz (10²¹ V/m²) | η |
| --- | --- | --- | --- |
| O1 | 1 | -0.719 ± 0.130 | 0.14 ± 0.05 |
| O2 | 1 | -1.311 ± 0.108 | 0.21 ± 0.05 |
| O3 | 1 | +3.804 ± 0.366 | 0.07 ± 0.01 |
| O4 | 1 | +0.191 ± 0.007 | 0.70 ± 0.16 |
| O5 | 1 | -1.149 ± 0.112 | 0.18 ± 0.06 |
| O6 | 1 | -1.333 ± 0.149 | 0.57 ± 0.10 |
| O7 | 1 | +3.436 ± 0.291 | 0.06 ± 0.04 |
| O8 | 1 | +0.580 ± 0.025 | 0.85 ± 0.11 |
| O9 | 1 | -0.583 ± 0.086 | 0.45 ± 0.13 |
| O10 | 1 | -1.246 ± 0.132 | 0.24 ± 0.07 |
| O11 | 1 | +3.158 ± 0.293 | 0.01 ± 0.01 |
| O12 | 1 | +0.517 ± 0.057 | 0.46 ± 0.15 |
| O13 | 1 | -0.947 ± 0.148 | 0.18 ± 0.05 |
| O14 | 1 | -0.783 ± 0.116 | 0.26 ± 0.18 |
| O15 | 1 | +0.726 ± 0.058 | 0.28 ± 0.02 |
| O16 | 1 | +3.183 ± 0.271 | 0.11 ± 0.01 |
| O17 | 1 | -0.680 ± 0.136 | 0.45 ± 0.13 |
| O18 | 1 | -1.133 ± 0.122 | 0.30 ± 0.08 |
| O19 | 1 | +3.051 ± 0.316 | 0.16 ± 0.01 |
| O20 | 1 | +3.374 ± 0.285 | 0.12 ± 0.02 |
| O21 | 1 | -1.272 ± 0.108 | 0.30 ± 0.05 |
| O22 | 1 | +0.871 ± 0.102 | 0.95 ± 0.13 |
| O23 | 1 | +3.859 ± 0.295 | 0.03 ± 0.02 |
| O24 | 1 | -0.862 ± 0.078 | 0.39 ± 0.02 |
| Na1 | 1 | -1.372 ± 0.075 | 0.74 ± 0.04 |
| Na2 | 1 | -0.953 ± 0.133 | 0.02 ± 0.01 |
| Na3 | 1 | -0.988 ± 0.022 | 0.72 ± 0.10 |
| Na4 | 1 | -1.052 ± 0.071 | 0.01 ± 0.01 |
| Na5 | 1 | -1.551 ± 0.084 | 0.15 ± 0.03 |
| Na6 | 1 | -0.938 ± 0.054 | 0.80 ± 0.04 |
| Na7 | 1 | -1.566 ± 0.069 | 0.40 ± 0.02 |
| Na8 | 1 | -0.948 ± 0.066 | 0.65 ± 0.05 |
| Na9 | 1 | -1.005 ± 0.035 | 0.89 ± 0.02 |
| Na10 | 1 | -1.298 ± 0.077 | 0.10 ± 0.01 |
| Na11 | 1 | -1.523 ± 0.084 | 0.81 ± 0.03 |
| Na12 | 1 | -1.135 ± 0.054 | 0.06 ± 0.12 |
| Fe1 | 1 | +0.982 ± 0.339 | 0.28 ± 0.50 |
| Fe2 | 1 | +1.558 ± 1.264 | 0.30 ± 0.59 |
| Fe3 | 1 | +0.727 ± 1.058 | 0.46 ± 0.14 |
| Fe4 | 1 | +3.460 ± 0.992 | 0.09 ± 0.03 |
| Fe5 | 1 | -1.525 ± 0.810 | 0.80 ± 0.71 |
| Fe6 | 1 | +1.284 ± 0.860 | 0.11 ± 0.81 |
| Fe7 | 1 | +1.310 ± 1.179 | 0.13 ± 0.72 |
| Fe8 | 1 | -2.548 ± 0.073 | 0.30 ± 0.03 |
| Fe9 | 1 | +1.034 ± 0.776 | 0.50 ± 0.14 |
| Fe10 | 1 | +1.586 ± 1.273 | 0.05 ± 0.76 |
| Fe11 | 1 | +1.418 ± 0.589 | 0.05 ± 0.93 |
| Fe12 | 1 | +1.030 ± 0.350 | 0.50 ± 0.38 |
| Cu1 | 1 | -5.743 ± 0.742 | 0.28 ± 0.02 |
| Cu2 | 1 | -1.873 ± 0.557 | 0.35 ± 0.09 |
| Cu3 | 1 | -7.138 ± 0.925 | 0.22 ± 0.01 |
| Cu4 | 1 | +2.210 ± 0.143 | 0.10 ± 0.07 |
| Cu5 | 1 | -5.870 ± 0.696 | 0.13 ± 0.01 |
| Cu6 | 1 | -7.883 ± 0.799 | 0.34 ± 0.01 |
| Cu7 | 1 | +3.181 ± 0.435 | 0.28 ± 0.01 |
| Cu8 | 1 | -7.298 ± 0.852 | 0.26 ± 0.01 |
| Cu9 | 1 | +1.194 ± 0.129 | 0.78 ± 0.10 |
| Cu10 | 1 | -6.008 ± 0.638 | 0.16 ± <0.01 |
| Cu11 | 1 | +2.000 ± 0.301 | 0.25 ± 0.19 |
| Cu12 | 1 | -5.747 ± 0.623 | 0.00 ± 0.01 |

| Site | Nucleus | C_Q (MHz) | Lines with no applied or hyperfine field (MHz) |
| --- | --- | --- | --- |
| O1 | ¹⁷O | +0.445 ± 0.080 | 0.068, 0.133 |
| O2 | ¹⁷O | +0.811 ± 0.067 | 0.128, 0.241 |
| O3 | ¹⁷O | -2.35 ± 0.23 | 0.35, 0.71 |
| O4 | ¹⁷O | -0.118 ± 0.004 | 0.025, 0.033 |
| O5 | ¹⁷O | +0.711 ± 0.069 | 0.110, 0.212 |
| O6 | ¹⁷O | +0.825 ± 0.092 | 0.162, 0.234 |
| O7 | ¹⁷O | -2.13 ± 0.18 | 0.32, 0.64 |
| O8 | ¹⁷O | -0.359 ± 0.016 | 0.086, 0.097 |
| O9 | ¹⁷O | +0.361 ± 0.053 | 0.065, 0.104 |
| O10 | ¹⁷O | +0.771 ± 0.081 | 0.123, 0.229 |
| O11 | ¹⁷O | -1.95 ± 0.18 | 0.29, 0.59 |
| O12 | ¹⁷O | -0.320 ± 0.036 | 0.058, 0.092 |
| O13 | ¹⁷O | +0.586 ± 0.091 | 0.091, 0.175 |
| O14 | ¹⁷O | +0.485 ± 0.072 | 0.078, 0.143 |
| O15 | ¹⁷O | -0.449 ± 0.036 | 0.073, 0.133 |
| O16 | ¹⁷O | -1.97 ± 0.17 | 0.30, 0.59 |
| O17 | ¹⁷O | +0.421 ± 0.084 | 0.076, 0.122 |
| O18 | ¹⁷O | +0.702 ± 0.076 | 0.115, 0.207 |
| O19 | ¹⁷O | -1.89 ± 0.20 | 0.29, 0.56 |
| O20 | ¹⁷O | -2.09 ± 0.18 | 0.32, 0.62 |
| O21 | ¹⁷O | +0.787 ± 0.067 | 0.129, 0.232 |
| O22 | ¹⁷O | -0.539 ± 0.063 | 0.138, 0.144 |
| O23 | ¹⁷O | -2.39 ± 0.18 | 0.36, 0.72 |
| O24 | ¹⁷O | +0.533 ± 0.048 | 0.092, 0.156 |
| Na1 | ²³Na | -3.45 ± 0.19 | 1.88 |
| Na2 | ²³Na | -2.40 ± 0.34 | 1.20 |
| Na3 | ²³Na | -2.48 ± 0.05 | 1.35 |
| Na4 | ²³Na | -2.64 ± 0.18 | 1.32 |
| Na5 | ²³Na | -3.90 ± 0.21 | 1.96 |
| Na6 | ²³Na | -2.36 ± 0.14 | 1.30 |
| Na7 | ²³Na | -3.94 ± 0.17 | 2.02 |
| Na8 | ²³Na | -2.39 ± 0.17 | 1.27 |
| Na9 | ²³Na | -2.53 ± 0.09 | 1.42 |
| Na10 | ²³Na | -3.26 ± 0.19 | 1.63 |
| Na11 | ²³Na | -3.83 ± 0.21 | 2.11 |
| Na12 | ²³Na | -2.85 ± 0.14 | 1.43 |
| Cu1 | ⁶³Cu | +30.5 ± 3.9 | 15.5 |
| Cu2 | ⁶³Cu | +9.96 ± 2.96 | 5.08 |
| Cu3 | ⁶³Cu | +38.0 ± 4.9 | 19.1 |
| Cu4 | ⁶³Cu | -11.76 ± 0.76 | 5.89 |
| Cu5 | ⁶³Cu | +31.2 ± 3.7 | 15.7 |
| Cu6 | ⁶³Cu | +41.9 ± 4.2 | 21.4 |
| Cu7 | ⁶³Cu | -16.92 ± 2.32 | 8.57 |
| Cu8 | ⁶³Cu | +38.8 ± 4.5 | 19.6 |
| Cu9 | ⁶³Cu | -6.35 ± 0.68 | 3.49 |
| Cu10 | ⁶³Cu | +32.0 ± 3.4 | 16.1 |
| Cu11 | ⁶³Cu | -10.64 ± 1.60 | 5.37 |
| Cu12 | ⁶³Cu | +30.6 ± 3.3 | 15.3 |

| Site | Nucleus | Quadrupole splitting (mm/s) |
| --- | --- | --- |
| Fe1 | ⁵⁷Fe | 0.17 ± 0.05 |
| Fe2 | ⁵⁷Fe | 0.26 ± 0.21 |
| Fe3 | ⁵⁷Fe | 0.13 ± 0.07 |
| Fe4 | ⁵⁷Fe | 0.58 ± 0.16 |
| Fe5 | ⁵⁷Fe | 0.28 ± 0.16 |
| Fe6 | ⁵⁷Fe | 0.21 ± 0.13 |
| Fe7 | ⁵⁷Fe | 0.22 ± 0.19 |
| Fe8 | ⁵⁷Fe | 0.43 ± 0.01 |
| Fe9 | ⁵⁷Fe | 0.18 ± 0.13 |
| Fe10 | ⁵⁷Fe | 0.26 ± 0.21 |
| Fe11 | ⁵⁷Fe | 0.24 ± 0.08 |
| Fe12 | ⁵⁷Fe | 0.18 ± 0.05 |

A contact field is the valence coupling A_tot and the core's A_1c together. The table's values are r²SCAN's, but for its last column. At Fe5 the field is (2.738 + (-3.679)) × 29.204 = -27.48 T. A negative field opposes the cell's net magnetic moment. Moments are those inside a sphere round each atom.

| Site | Moment (μB) | Valence part (T) | Core part (T) | Contact field (T) | Largest dipolar part (T) | Contact field in LAK (T) |
| --- | --- | --- | --- | --- | --- | --- |
| O1 | +0.346 | +20.15 | -4.56 | +15.59 ± 1.91 | -0.98 | +17.51 |
| O2 | +0.339 | +19.98 | -4.47 | +15.51 ± 2.00 | -0.80 | +17.51 |
| O3 | +0.298 | +20.62 | -3.88 | +16.73 ± 1.68 | -2.35 | +18.41 |
| O4 | +0.303 | +18.92 | -3.94 | +14.98 ± 1.47 | -0.99 | +16.45 |
| O5 | +0.346 | +20.27 | -4.56 | +15.71 ± 1.91 | -0.84 | +17.62 |
| O6 | +0.338 | +20.09 | -4.44 | +15.65 ± 1.94 | -0.98 | +17.59 |
| O7 | +0.286 | +20.06 | -3.71 | +16.35 ± 1.47 | -1.48 | +17.83 |
| O8 | +0.321 | +19.71 | -4.18 | +15.54 ± 1.59 | -1.04 | +17.12 |
| O9 | +0.341 | +20.06 | -4.50 | +15.57 ± 1.94 | -1.08 | +17.51 |
| O10 | +0.339 | +20.15 | -4.44 | +15.71 ± 1.91 | -0.90 | +17.62 |
| O11 | +0.292 | +20.65 | -3.80 | +16.85 ± 1.56 | -1.99 | +18.41 |
| O12 | +0.302 | +18.72 | -3.94 | +14.78 ± 1.56 | -0.94 | +16.33 |
| O13 | +0.342 | +20.15 | -4.50 | +15.65 ± 1.88 | -0.88 | +17.53 |
| O14 | +0.343 | +20.00 | -4.53 | +15.48 ± 2.00 | -1.18 | +17.48 |
| O15 | +0.295 | +18.46 | -3.83 | +14.63 ± 1.53 | -0.82 | +16.16 |
| O16 | +0.300 | +20.53 | -3.91 | +16.62 ± 1.68 | -2.03 | +18.30 |
| O17 | +0.338 | +20.00 | -4.44 | +15.57 ± 1.88 | -1.10 | +17.45 |
| O18 | +0.344 | +20.15 | -4.53 | +15.62 ± 1.97 | -0.95 | +17.59 |
| O19 | +0.281 | +19.51 | -3.65 | +15.86 ± 1.47 | -1.86 | +17.33 |
| O20 | +0.284 | +19.74 | -3.68 | +16.06 ± 1.47 | -1.62 | +17.53 |
| O21 | +0.350 | +20.56 | -4.58 | +15.97 ± 1.88 | -0.70 | +17.86 |
| O22 | +0.332 | +19.71 | -4.38 | +15.33 ± 1.94 | -1.13 | +17.27 |
| O23 | +0.259 | +17.99 | -3.33 | +14.66 ± 1.24 | -1.06 | +15.90 |
| O24 | +0.361 | +20.79 | -4.76 | +16.03 ± 1.94 | -1.10 | +17.97 |
| Na1 | +0.005 | +1.37 | -0.06 | +1.31 ± 0.06 | +0.52 | +1.26 |
| Na2 | +0.003 | +0.85 | -0.03 | +0.82 ± 0.23 | +0.56 | +0.59 |
| Na3 | +0.003 | +0.76 | -0.03 | +0.73 ± 0.12 | +0.55 | +0.61 |
| Na4 | +0.005 | +1.37 | -0.06 | +1.31 ± 0.03 | +0.51 | +1.29 |
| Na5 | +0.003 | +0.76 | -0.03 | +0.73 ± 0.12 | +0.51 | +0.61 |
| Na6 | +0.005 | +1.34 | -0.03 | +1.31 ± 0.06 | +0.51 | +1.26 |
| Na7 | +0.002 | +0.53 | -0.03 | +0.50 ± 0.15 | +0.52 | +0.35 |
| Na8 | +0.005 | +1.37 | -0.06 | +1.31 ± 0.03 | +0.52 | +1.29 |
| Na9 | +0.002 | +0.70 | -0.03 | +0.67 ± 0.20 | +0.55 | +0.47 |
| Na10 | +0.005 | +1.34 | -0.06 | +1.28 ± 0.06 | +0.51 | +1.23 |
| Na11 | +0.005 | +1.40 | -0.06 | +1.34 ± 0.06 | +0.54 | +1.29 |
| Na12 | +0.002 | +0.67 | -0.03 | +0.64 ± 0.26 | +0.55 | +0.38 |
| Fe1 | +3.885 | +77.94 | -106.68 | -28.74 ± 10.18 | -1.99 | -18.56 |
| Fe2 | +3.878 | +79.81 | -106.56 | -26.75 ± 10.80 | -1.78 | -15.95 |
| Fe3 | +3.890 | +78.41 | -106.86 | -28.44 ± 10.27 | -1.98 | -18.18 |
| Fe4 | +3.848 | +77.62 | -105.40 | -27.77 ± 10.33 | -2.12 | -17.45 |
| Fe5 | +3.905 | +79.96 | -107.44 | -27.48 ± 10.50 | -1.79 | -16.98 |
| Fe6 | +3.865 | +79.17 | -106.13 | -26.96 ± 10.83 | -2.18 | -16.13 |
| Fe7 | +3.901 | +80.13 | -107.27 | -27.13 ± 10.65 | -1.83 | -16.48 |
| Fe8 | +3.833 | +77.42 | -104.90 | -27.48 ± 10.56 | -2.84 | -16.92 |
| Fe9 | +3.873 | +78.62 | -106.30 | -27.69 ± 10.56 | -1.65 | -17.12 |
| Fe10 | +3.880 | +79.64 | -106.59 | -26.96 ± 10.56 | -1.60 | -16.39 |
| Fe11 | +3.866 | +78.09 | -106.04 | -27.95 ± 10.30 | -2.06 | -17.65 |
| Fe12 | +3.881 | +78.12 | -106.54 | -28.42 ± 10.18 | -1.65 | -18.24 |
| Cu1 | +0.017 | +0.18 | -0.18 | +0.00 ± 0.09 | +1.32 | -0.09 |
| Cu2 | +0.002 | +1.37 | +0.00 | +1.37 ± 0.59 | +0.62 | +1.96 |
| Cu3 | +0.037 | -1.08 | -0.44 | -1.52 ± 0.12 | +1.31 | -1.64 |
| Cu4 | -0.004 | +0.88 | +0.06 | +0.93 ± 0.67 | +0.41 | +0.26 |
| Cu5 | +0.024 | -0.18 | -0.26 | -0.44 ± 0.35 | +1.35 | -0.79 |
| Cu6 | +0.017 | -0.55 | -0.18 | -0.73 ± 0.38 | +1.36 | -1.11 |
| Cu7 | -0.009 | +1.40 | +0.12 | +1.52 ± 0.05 | +0.38 | +1.46 |
| Cu8 | +0.026 | -1.43 | -0.29 | -1.72 ± 0.73 | +1.23 | -1.00 |
| Cu9 | -0.016 | +1.17 | +0.20 | +1.37 ± 0.06 | -0.23 | +1.32 |
| Cu10 | +0.013 | +0.29 | -0.12 | +0.18 ± 0.12 | +1.07 | +0.06 |
| Cu11 | -0.003 | +0.93 | +0.06 | +0.99 ± 0.06 | +0.50 | +0.94 |
| Cu12 | +0.017 | -2.45 | -0.20 | -2.66 ± 0.37 | +0.96 | -2.28 |

### NaFeO2, a competing phase

Within 0.02 Å its space group is R-3m, and its cell of 4 atoms has these vectors in Å, which fix x, y and z: a₁ = (-3.0103, 0.0000, 0.0000); a₂ = (1.5051, -2.6070, 0.0000); a₃ = (1.5051, 0.8690, 5.3118). Each atom's number in VASP's tables for this cell (a supercell has its own), its site and its fractional coordinates are:

```
  1 O1    0.47017 0.23509 0.70526
  2 O1    0.52983 0.76491 0.29474
  3 Na1   0.00000 0.00000 0.00000
  4 Fe1   0.00000 0.50000 0.50000
```

| Site | Atoms in the cell | Neighbours (within 1.2 times either atom's nearest, as they are or scaled by covalent radii, with no atom but hydrogen between; a cation among anions lists only those) |
| --- | --- | --- |
| O1 | 2 | 3 Fe at 2.05 Å; 3 Na at 2.34 Å |
| Na1 | 1 | 6 O at 2.34 Å |
| Fe1 | 1 | 6 O at 2.05 Å |

The main run is in r²SCAN, on a 9×9×5 mesh of k-points. Its settings, its last cycles and its gradients are:

```
ENCUT = 600
LASPH = True
EDIFF = 8e-07
ISMEAR = 0
SIGMA = 0.03
ISPIN = 2
METAGGA = R2SCAN
LEFG = True
LHYPERFINE = True
NGYROMAG = 1 1 1

       N       E                     dE             d eps       ncg     rms          rms(c)
DAV:  18    -0.382875424443E+02   -0.30804E-05   -0.30883E-06 16544   0.328E-02    0.157E-02
DAV:  19    -0.382875404875E+02    0.19568E-05   -0.14561E-06 13399   0.463E-02    0.649E-03
DAV:  20    -0.382875406277E+02   -0.14017E-06   -0.69277E-07  8616   0.363E-02
   1 F= -.38287541E+02 E0= -.38287541E+02  d E =-.222593E-35  mag=     5.0000

Electric field gradients (V/A^2)
---------------------------------------------------------------------
 ion       V_xx      V_yy      V_zz      V_xy      V_xz      V_yz
---------------------------------------------------------------------
   1       4.357     4.329    -8.686    -0.009    -0.001     0.003
   2       4.357     4.329    -8.686    -0.009    -0.001     0.003
   3       5.795     5.794   -11.589    -0.000    -0.000     0.000
   4      -7.264    -7.248    14.511     0.009    -0.001    -0.002
```

For an error bar it is repeated in LAK, on a 9×9×5 mesh of k-points. Its settings, its last cycles and its gradients are:

```
ENCUT = 600
LASPH = True
EDIFF = 8e-07
ISMEAR = 0
SIGMA = 0.03
ISPIN = 2
METAGGA = LAK
LEFG = True
LHYPERFINE = True
NGYROMAG = 1 1 1

       N       E                     dE             d eps       ncg     rms          rms(c)
DAV:  25    -0.162011687709E+02    0.42259E-05   -0.36794E-07  8392   0.251E-02    0.335E-03
DAV:  26    -0.162011738972E+02   -0.51262E-05   -0.20166E-07  8340   0.228E-02    0.697E-04
DAV:  27    -0.162011740831E+02   -0.18590E-06   -0.90414E-08  8327   0.708E-03
   1 F= -.16201174E+02 E0= -.16201174E+02  d E =-.144494-118  mag=     5.0000

Electric field gradients (V/A^2)
---------------------------------------------------------------------
 ion       V_xx      V_yy      V_zz      V_xy      V_xz      V_yz
---------------------------------------------------------------------
   1       3.603     3.578    -7.181    -0.008    -0.001     0.002
   2       3.603     3.578    -7.181    -0.008    -0.001     0.002
   3       5.413     5.412   -10.825    -0.001    -0.000     0.000
   4      -1.055    -1.037     2.093     0.010    -0.001    -0.002
```

In r²SCAN, every nucleus was given a gyromagnetic ratio of 1 MHz/T, so a coupling in MHz, times half of the cell's moment of 5.000 μB, is a field in tesla.

```
Fermi contact (isotropic) hyperfine coupling parameter (MHz)
 -------------------------------------------------------------
  ion      A_pw      A_1PS     A_1AE     A_1c      A_tot
 -------------------------------------------------------------
   1       2.121     2.120     8.209    -1.855     8.209
   2       2.121     2.120     8.209    -1.855     8.209
   3       0.013     0.013     0.559    -0.019     0.559
   4      25.560    25.545    32.041   -43.263    32.056

Dipolar hyperfine coupling parameters (MHz)
 ---------------------------------------------------------------------
  ion      A_xx      A_yy      A_zz      A_xy      A_xz      A_yz
 ---------------------------------------------------------------------
   1       0.123     0.123    -0.246     0.000     0.000    -0.000
   2       0.123     0.123    -0.246     0.000     0.000    -0.000
   3      -0.160    -0.160     0.319     0.000     0.000     0.000
   4       0.254     0.254    -0.508     0.000     0.000    -0.000
```

In LAK, every nucleus was given a gyromagnetic ratio of 1 MHz/T, so a coupling in MHz, times half of the cell's moment of 5.000 μB, is a field in tesla.

```
Fermi contact (isotropic) hyperfine coupling parameter (MHz)
 -------------------------------------------------------------
  ion      A_pw      A_1PS     A_1AE     A_1c      A_tot
 -------------------------------------------------------------
   1       2.177     2.174     8.978    -1.877     8.981
   2       2.177     2.174     8.978    -1.877     8.981
   3       0.016     0.016     0.537    -0.018     0.537
   4      26.177    26.130    36.928   -44.021    36.975

Dipolar hyperfine coupling parameters (MHz)
 ---------------------------------------------------------------------
  ion      A_xx      A_yy      A_zz      A_xy      A_xz      A_yz
 ---------------------------------------------------------------------
   1       0.141     0.141    -0.282     0.000     0.000    -0.000
   2       0.141     0.141    -0.282     0.000     0.000    -0.000
   3      -0.160    -0.160     0.321     0.000     0.000     0.000
   4       0.299     0.300    -0.599     0.000    -0.000    -0.000
```

At Na1, atom 3 of the table, the tensor's principal values are 5.79, 5.79 and -11.59 V/Å². As 1 V/Å² is 10²⁰ V/m², Vzz = -1.159×10²¹ V/m², and η = |0.579 − (0.580)|/1.159 = 0.00. Its coupling is C_Q = eQVzz/h = 0.02418 × (104) × (-1.159) = -2.914 MHz. At Fe1 the Mössbauer line splits by (e|QVzz|/2)√(1 + η²/3) c/Eγ = (160×10⁻³¹ × 1.451×10²¹/2) × 1.000 × c/(14.41×10³) = 0.24 mm/s.

| Site | Atoms | Vzz (10²¹ V/m²) | η |
| --- | --- | --- | --- |
| O1 | 2 | -0.869 ± 0.151 | 0.00 ± <0.01 |
| Na1 | 1 | -1.159 ± 0.076 | 0.00 ± <0.01 |
| Fe1 | 1 | +1.451 ± 1.242 | 0.00 ± 0.01 |

| Site | Nucleus | C_Q (MHz) | Lines with no applied or hyperfine field (MHz) |
| --- | --- | --- | --- |
| O1 | ¹⁷O | +0.538 ± 0.093 | 0.081, 0.161 |
| Na1 | ²³Na | -2.91 ± 0.19 | 1.46 |

| Site | Nucleus | Quadrupole splitting (mm/s) |
| --- | --- | --- |
| Fe1 | ⁵⁷Fe | 0.24 ± 0.21 |

A contact field is the valence coupling A_tot and the core's A_1c together. The table's values are r²SCAN's, but for its last column. At Fe1 the field is (32.056 + (-43.263)) × 2.500 = -28.02 T. A negative field opposes the cell's net magnetic moment. Moments are those inside a sphere round each atom.

| Site | Moment (μB) | Valence part (T) | Core part (T) | Contact field (T) | Largest dipolar part (T) | Contact field in LAK (T) |
| --- | --- | --- | --- | --- | --- | --- |
| O1 | +0.364 | +20.52 | -4.64 | +15.88 ± 1.88 | -0.61 | +17.76 |
| Na1 | +0.007 | +1.40 | -0.05 | +1.35 ± 0.05 | +0.80 | +1.30 |
| Fe1 | +3.958 | +80.14 | -108.16 | -28.02 ± 10.40 | -1.27 | -17.62 |

### Cu, a competing phase

Within 0.02 Å its space group is Fm-3m, and its cell of 1 atom has these vectors in Å, which fix x, y and z: a₁ = (0.0000, 1.7804, 1.7804); a₂ = (1.7804, 0.0000, 1.7804); a₃ = (1.7804, 1.7804, 0.0000). Each atom's number in VASP's tables for this cell (a supercell has its own), its site and its fractional coordinates are:

```
  1 Cu1   0.00000 0.00000 0.00000
```

| Site | Atoms in the cell | Neighbours (within 1.2 times either atom's nearest, as they are or scaled by covalent radii, with no atom but hydrogen between; a cation among anions lists only those) |
| --- | --- | --- |
| Cu1 | 1 | 12 Cu at 2.52 Å |

The main run is in r²SCAN, on a 20×20×20 mesh of k-points. Its settings, its last cycles and its gradients are:

```
ENCUT = 600
LASPH = True
EDIFF = 2e-07
ISMEAR = 0
SIGMA = 0.1
METAGGA = R2SCAN
LEFG = True

       N       E                     dE             d eps       ncg     rms          rms(c)
DAV:   6    -0.108460432135E+02   -0.80992E-05   -0.35727E-06  9760   0.227E-02    0.118E-02
DAV:   7    -0.108460443347E+02   -0.11212E-05   -0.25462E-06 10024   0.340E-02    0.178E-03
DAV:   8    -0.108460441887E+02    0.14603E-06   -0.21417E-07  7240   0.538E-03
   1 F= -.10846044E+02 E0= -.10845442E+02  d E =-.120496E-02

Electric field gradients (V/A^2)
---------------------------------------------------------------------
 ion       V_xx      V_yy      V_zz      V_xy      V_xz      V_yz
---------------------------------------------------------------------
   1      -0.000    -0.000     0.000    -0.007    -0.007    -0.007
```

For an error bar it is repeated in LAK, on a 20×20×20 mesh of k-points. Its settings, its last cycles and its gradients are:

```
ENCUT = 600
LASPH = True
EDIFF = 2e-07
ISMEAR = 0
SIGMA = 0.1
METAGGA = LAK
LEFG = True

       N       E                     dE             d eps       ncg     rms          rms(c)
DAV:  10     0.114509785321E+02    0.37384E-06   -0.28216E-08  4696   0.206E-03    0.610E-04
DAV:  11     0.114509774742E+02   -0.10579E-05   -0.20226E-08  4168   0.248E-03    0.149E-04
DAV:  12     0.114509774218E+02   -0.52449E-07   -0.16398E-09  4168   0.805E-04
   1 F= 0.11450977E+02 E0= 0.11451559E+02  d E =-.116253E-02

Electric field gradients (V/A^2)
---------------------------------------------------------------------
 ion       V_xx      V_yy      V_zz      V_xy      V_xz      V_yz
---------------------------------------------------------------------
   1       0.000     0.000    -0.000    -0.007    -0.007    -0.007
```

Every gradient is under 0.005×10²¹ V/m², which is the numerical noise.

| Site | Atoms | Vzz (10²¹ V/m²) | η |
| --- | --- | --- | --- |
| Cu1 | 1 | -0.001 ± <0.001 | none |

### Mössbauer parameters from our DFT code

A Mössbauer spectrum senses three things at a nucleus. The electrons' density there moves the centre of the lines, which is the isomer shift. An electric field gradient splits them through the nucleus's quadrupole moment, and a magnetic field splits them through its magnetic moment.

The VASP runs don't give the electrons' total density at a nucleus, so a second plane-wave program, our DFT code, was given the same cell and atomic positions for S107 and NaFeO2. It was set to use r²SCAN and HSE06, a cutoff of 500 eV, Gaussian smearing and no spin–orbit coupling, with the atoms held still. Its PAW datasets are its own defaults, not VASP's. It was given no Hubbard U. Spins in S107 and NaFeO2 were collinear and started from the same moments as in VASP's runs for the field gradients. HSE06 wasn't run for S107, as this study leaves it out for a phase that is taken as a metal and has more than 12 atoms in its cell.

Our DFT code returns values at every nucleus. Those at Fe, which this study treats as a Mössbauer element, are listed below, rounded and with the atoms numbered as in VASP's tables. The column 'density' is the electrons' density at the nucleus in e/Å³. The column 'spin' is the density of spin-up minus spin-down electrons there, inner shells included, in the same unit, and 'moment' is the atom's spin moment in μB. The last six columns are the Cartesian components of the electric field gradient in 10²¹ V/m².

```
S107, r²SCAN, 10×2×2 k-points, smearing of 0.1 eV
warnings on these values: stability_check_not_made
atom site       density      spin  moment       xx       yy       zz       xy       xz       yz
  37 Fe1     100465.959   -3.0638   3.902   -0.884    0.905   -0.021   -0.004   -0.012   -0.600
  38 Fe2     100466.422    2.8813  -3.881   -0.694    1.889   -1.195    0.031    0.024    0.615
  39 Fe3     100466.282   -3.0580   3.904   -0.331    1.100   -0.769   -0.012   -0.014    0.092
  40 Fe4     100465.262   -3.0845   3.842   -2.322    2.572   -0.250    0.004    0.024   -2.278
  41 Fe5     100467.003   -2.9771   3.901    0.061    1.173   -1.234    0.003    0.001    1.351
  42 Fe6     100466.187    3.0518  -3.863   -1.101    1.797   -0.696   -0.004   -0.003   -0.271
  43 Fe7     100466.652   -2.9269   3.908   -0.915    1.657   -0.742   -0.031   -0.031    0.477
  44 Fe8     100464.819   -3.0147   3.814    0.802   -0.129   -0.673    0.004    0.024   -2.274
  45 Fe9     100465.698   -2.9460   3.886   -1.122    1.477   -0.355   -0.002    0.003   -0.076
  46 Fe10    100466.308    2.8846  -3.886   -1.194    2.158   -0.964   -0.032   -0.025    0.462
  47 Fe11    100465.604   -2.9991   3.877   -1.011    1.058   -0.047    0.022    0.023   -1.101
  48 Fe12    100465.847    3.1499  -3.881   -0.373    1.256   -0.883    0.019    0.022   -0.335
```

```
NaFeO2, r²SCAN, 7×7×4 k-points, smearing of 0.03 eV
warnings on these values: symmetry_narrowed_by_mesh, stability_check_not_made
atom site       density      spin  moment       xx       yy       zz       xy       xz       yz
   4 Fe1     100467.064   -3.0184   3.953   -0.929   -0.929    1.858    0.000    0.000    0.000

NaFeO2, HSE06, 7×7×4 k-points, smearing of 0.03 eV
warnings on these values: symmetry_narrowed_by_mesh, stability_check_not_made
atom site       density      spin  moment       xx       yy       zz       xy       xz       yz
   4 Fe1     100461.429   -5.5396   4.059   -1.082   -1.082    2.163    0.000    0.000    0.000
```

The warning stability_check_not_made means that the run didn't test whether a lower electronic state lies close to the one that it found. The warning symmetry_narrowed_by_mesh means that the k-mesh has less symmetry than the crystal and the electrons take the mesh's, so like atoms can differ and a gradient can gain parts that the crystal's symmetry forbids.

Where r²SCAN gives a and HSE06 gives b, the result is (a + b)/2 ± |a − b|/2. That ± shows how much the choice of functional matters. It leaves out any error that both runs share, such as from the structure or from the atoms' vibrations. A value that rests on one functional names it and has no ±, which doesn't make it more certain.

The isomer shift between two sites of one isotope is δ = α Δρ, where Δρ is the difference between the electrons' densities at their nuclei. The factor α depends on how the nucleus's size changes when it is excited, and can have either sign. These runs don't give α, so no shift is stated in mm/s, and whether a spectrometer would resolve two sites is left open. The ratios between one element's differences in density are still those between its differences in isomer shift. A measured line also moves with the atoms' vibrations (the second-order Doppler shift), which isn't included.

Nearly all of the density at a nucleus comes from the innermost shells, which bonding hardly changes, and its total depends on the functional. So a difference is only taken within one functional, from a calculated site that serves as the element's zero. The zero for Fe is Fe1 of NaFeO2. There r²SCAN's total minus HSE06's is 100467.064 − 100461.429 = +5.635 e/Å³.

| Phase | Site | Atoms | r²SCAN | HSE06 | Density difference Δρ (e/Å³) |
| --- | --- | --- | --- | --- | --- |
| S107 | Fe1 | 1 | 100465.959 − 100467.064 = -1.105 | none | -1.10 (r²SCAN) |
| S107 | Fe2 | 1 | 100466.422 − 100467.064 = -0.642 | none | -0.64 (r²SCAN) |
| S107 | Fe3 | 1 | 100466.282 − 100467.064 = -0.782 | none | -0.78 (r²SCAN) |
| S107 | Fe4 | 1 | 100465.262 − 100467.064 = -1.802 | none | -1.80 (r²SCAN) |
| S107 | Fe5 | 1 | 100467.003 − 100467.064 = -0.061 | none | -0.06 (r²SCAN) |
| S107 | Fe6 | 1 | 100466.187 − 100467.064 = -0.877 | none | -0.88 (r²SCAN) |
| S107 | Fe7 | 1 | 100466.652 − 100467.064 = -0.412 | none | -0.41 (r²SCAN) |
| S107 | Fe8 | 1 | 100464.819 − 100467.064 = -2.245 | none | -2.25 (r²SCAN) |
| S107 | Fe9 | 1 | 100465.698 − 100467.064 = -1.366 | none | -1.37 (r²SCAN) |
| S107 | Fe10 | 1 | 100466.308 − 100467.064 = -0.756 | none | -0.76 (r²SCAN) |
| S107 | Fe11 | 1 | 100465.604 − 100467.064 = -1.460 | none | -1.46 (r²SCAN) |
| S107 | Fe12 | 1 | 100465.847 − 100467.064 = -1.217 | none | -1.22 (r²SCAN) |
| NaFeO2 | Fe1 | 1 | 100467.064 − 100467.064 = +0.000 | 100461.429 − 100461.429 = +0.000 | 0 (by definition) |

Among the sites of Fe in S107, Fe5 and Fe8 lie farthest apart in density, and so in isomer shift. Their difference is 100467.003 − 100464.819 = +2.184 e/Å³ in r²SCAN. Between S107 and a competing phase, the two sites of Fe in the table that an isomer shift would separate least are Fe5 of S107 and Fe1 of NaFeO2. Their difference is 100467.003 − 100467.064 = -0.061 e/Å³ in r²SCAN.

The field gradient sets the quadrupole splitting, and our DFT code's is a second program's value to set beside VASP's. Each atom's tensor above is diagonalised by itself, and the site's eigenvalues are named so that |Vzz| ≥ |Vyy| ≥ |Vxx|. The asymmetry is η = (Vxx − Vyy)/Vzz. The eigenvalues are in 10²¹ V/m².

| Phase | Site | Functional | Vxx | Vyy | Vzz | η |
| --- | --- | --- | --- | --- | --- | --- |
| S107 | Fe1 | r²SCAN | -0.316 | -0.884 | +1.200 | (-0.316 − (-0.884))/1.200 = 0.473 |
| S107 | Fe2 | r²SCAN | -0.694 | -1.314 | +2.008 | (-0.694 − (-1.314))/2.008 = 0.309 |
| S107 | Fe3 | r²SCAN | -0.331 | -0.774 | +1.105 | (-0.331 − (-0.774))/1.105 = 0.401 |
| S107 | Fe4 | r²SCAN | -1.518 | -2.323 | +3.841 | (-1.518 − (-2.323))/3.841 = 0.210 |
| S107 | Fe5 | r²SCAN | +0.061 | +1.779 | -1.840 | (0.061 − 1.779)/(-1.840) = 0.934 |
| S107 | Fe6 | r²SCAN | -0.725 | -1.101 | +1.826 | (-0.725 − (-1.101))/1.826 = 0.206 |
| S107 | Fe7 | r²SCAN | -0.827 | -0.922 | +1.749 | (-0.827 − (-0.922))/1.749 = 0.054 |
| S107 | Fe8 | r²SCAN | +0.802 | +1.889 | -2.691 | (0.802 − 1.889)/(-2.691) = 0.404 |
| S107 | Fe9 | r²SCAN | -0.358 | -1.122 | +1.480 | (-0.358 − (-1.122))/1.480 = 0.516 |
| S107 | Fe10 | r²SCAN | -1.028 | -1.197 | +2.225 | (-1.028 − (-1.197))/2.225 = 0.076 |
| S107 | Fe11 | r²SCAN | -0.723 | -1.014 | +1.737 | (-0.723 − (-1.014))/1.737 = 0.168 |
| S107 | Fe12 | r²SCAN | -0.372 | -0.935 | +1.307 | (-0.372 − (-0.935))/1.307 = 0.431 |
| NaFeO2 | Fe1 | r²SCAN | -0.929 | -0.929 | +1.858 | (-0.929 − (-0.929))/1.858 = 0.000 |
| NaFeO2 | Fe1 | HSE06 | -1.082 | -1.082 | +2.163 | (-1.082 − (-1.082))/2.163 = 0.000 |

Fe1 of NaFeO2 lies on an axis of threefold or higher symmetry, so its η is 0. A run can give another value only because its k-mesh lacks that axis.

Taken together, the runs give these gradients.

| Phase | Site | Atoms | Vzz (10²¹ V/m²) | η |
| --- | --- | --- | --- | --- |
| S107 | Fe1 | 1 | +1.20 (r²SCAN) | 0.47 (r²SCAN) |
| S107 | Fe2 | 1 | +2.01 (r²SCAN) | 0.31 (r²SCAN) |
| S107 | Fe3 | 1 | +1.10 (r²SCAN) | 0.40 (r²SCAN) |
| S107 | Fe4 | 1 | +3.84 (r²SCAN) | 0.21 (r²SCAN) |
| S107 | Fe5 | 1 | -1.84 (r²SCAN) | 0.93 (r²SCAN) |
| S107 | Fe6 | 1 | +1.83 (r²SCAN) | 0.21 (r²SCAN) |
| S107 | Fe7 | 1 | +1.75 (r²SCAN) | 0.05 (r²SCAN) |
| S107 | Fe8 | 1 | -2.69 (r²SCAN) | 0.40 (r²SCAN) |
| S107 | Fe9 | 1 | +1.48 (r²SCAN) | 0.52 (r²SCAN) |
| S107 | Fe10 | 1 | +2.23 (r²SCAN) | 0.08 (r²SCAN) |
| S107 | Fe11 | 1 | +1.74 (r²SCAN) | 0.17 (r²SCAN) |
| S107 | Fe12 | 1 | +1.31 (r²SCAN) | 0.43 (r²SCAN) |
| NaFeO2 | Fe1 | 1 | +2.01 ± 0.15 | 0 (by symmetry) |

A spin density s at the nucleus makes the Fermi contact field B = (2/3) μ₀ μB s, which splits the lines magnetically while the spins are ordered. With SciPy's physical constants, 1 e/Å³ gives (2/3) × 1.25664×10⁻⁶ T m/A × 9.27401×10⁻²⁴ A m² × 10³⁰ m⁻³ = 7.769 T. Where a site's atoms have moments of at least 0.5 μB in every run, s is multiplied by the sign of the atom's moment, so that a negative field opposes that moment.

| Phase | Site | Atoms | Cell's starting spins | r²SCAN | HSE06 | Contact field (T) |
| --- | --- | --- | --- | --- | --- | --- |
| S107 | Fe1 | 1 | opposed | 7.769 × (-3.0638) = -23.80 | none | -23.8 (r²SCAN) |
| S107 | Fe2 | 1 | opposed | 7.769 × (-2.8813) = -22.38 | none | -22.4 (r²SCAN) |
| S107 | Fe3 | 1 | opposed | 7.769 × (-3.0580) = -23.76 | none | -23.8 (r²SCAN) |
| S107 | Fe4 | 1 | opposed | 7.769 × (-3.0845) = -23.96 | none | -24.0 (r²SCAN) |
| S107 | Fe5 | 1 | opposed | 7.769 × (-2.9771) = -23.13 | none | -23.1 (r²SCAN) |
| S107 | Fe6 | 1 | opposed | 7.769 × (-3.0518) = -23.71 | none | -23.7 (r²SCAN) |
| S107 | Fe7 | 1 | opposed | 7.769 × (-2.9269) = -22.74 | none | -22.7 (r²SCAN) |
| S107 | Fe8 | 1 | opposed | 7.769 × (-3.0147) = -23.42 | none | -23.4 (r²SCAN) |
| S107 | Fe9 | 1 | opposed | 7.769 × (-2.9460) = -22.89 | none | -22.9 (r²SCAN) |
| S107 | Fe10 | 1 | opposed | 7.769 × (-2.8846) = -22.41 | none | -22.4 (r²SCAN) |
| S107 | Fe11 | 1 | opposed | 7.769 × (-2.9991) = -23.30 | none | -23.3 (r²SCAN) |
| S107 | Fe12 | 1 | opposed | 7.769 × (-3.1499) = -24.47 | none | -24.5 (r²SCAN) |
| NaFeO2 | Fe1 | 1 | parallel | 7.769 × (-3.0184) = -23.45 | 7.769 × (-5.5396) = -43.04 | -33.2 ± 9.8 |

This is only the contact part of the hyperfine field. A measured splitting also holds the orbital and dipolar parts, which aren't included here. For S107 our DFT code started from opposed spins, whereas VASP's hyperfine runs started from parallel ones, so the two programs' fields can differ in what an atom's neighbours add.

### Pictures

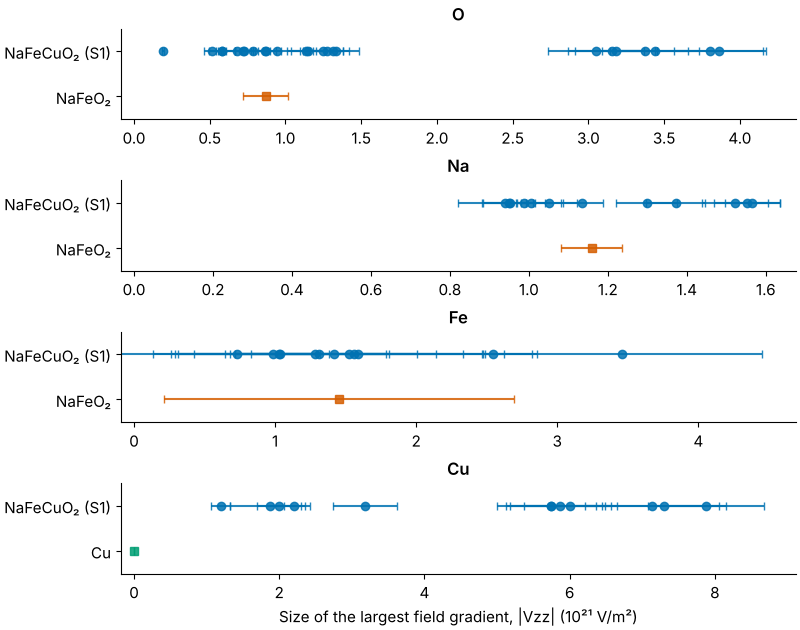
The size of the largest principal field gradient, |Vzz|, at each site of NaFeCuO2 (S1), as circles, and of its competing phases, as squares, in VASP's r²SCAN. A bar is the change to LAK. Each element has its own scale.

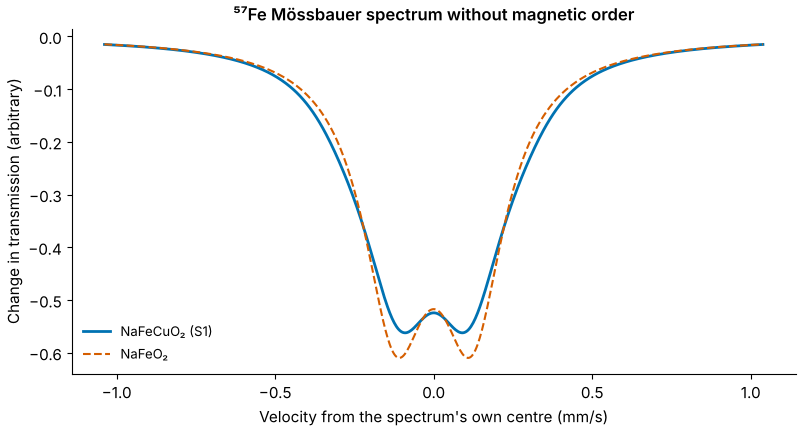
The ⁵⁷Fe Mössbauer spectrum of a powder with no static magnetic field, from VASP's gradients in r²SCAN. Lines are drawn 0.25 mm/s wide. Isomer shifts aren't drawn, so every site is centred on zero.

Each is the whole time from the start to the converged result. Like runs can differ several times over from one machine to another.

```
Our DFT code, r²SCAN, densities at the nuclei, NaFeCuO2 (S107), 60 atoms, 500 eV, 10×2×2 k-points: 10.1 min on 16 virtual CPU cores (Intel(R) Xeon(R) Processor)
Our DFT code, r²SCAN, densities at the nuclei, NaFeO2, 4 atoms, 500 eV, 7×7×4 k-points: 0.05 min on 16 virtual CPU cores (Intel(R) Xeon(R) Processor)
Our DFT code, HSE06, densities at the nuclei, NaFeO2, 4 atoms, 500 eV, 7×7×4 k-points: 0.20 min on 16 virtual CPU cores (Intel(R) Xeon(R) Processor)
```

Further known sources of error: the PAW files or their frozen cores.

## Valence photoemission of NaFeCuO2, polymorph S1

An X-ray ejects a valence electron from close to a nucleus, where its orbital is much as in the free atom. So the spectrum is the density of filled states, with each element's s, p, d and f parts weighted by that atomic shell's cross-section: I(E) = Σ (σ/s) × D(E), with s the share that is explained below. The weights fall at different rates as the photons harden, so two photon energies tell the orbitals apart.

The states are from r²SCAN, at a cutoff of 500 eV, on the structure that r²SCAN+rVV10 relaxed, and are repeated in LAK, a meta-GGA of another design, for an error bar. Their energies are Kohn–Sham levels, which put localised bands at too small a binding energy. Spin–orbit splitting, satellites, lifetimes and the angle of emission are left out. Spectra are broadened to 0.6 eV at half height.

A cross-section is for a whole electron, while D(E) counts only the part of each state that lies inside the atoms' spheres. So each cross-section is divided by the share of the free atom's orbital that lies inside the same sphere. That is rough where the share is small, as for a cation's empty outer shells.

Nothing bound by more than 34 eV is shown.

Polymorph S1, in its structure S107, has the space group P1 and 60 atoms in its cell. Taken as metals: NaFeCuO2, Cu. Within 0.1 Å S107 has the symmetry Cm, so small splittings between sites which that makes alike may be left over from the relaxation.

Spins in S107 are collinear and opposed, the lowest order found in this cell; in NaFeO2 are parallel (ferromagnetic), as relaxed, which need not be the lowest order. The atoms of S107 stay where they were relaxed with parallel spins, and ± leaves out relaxing them again. No phase here has a Hubbard U.

For reference, NaFeO2 and Cu are relaxed in the same way and put through the same calculation. They made up the lowest mixture of competing phases at 0 K in the learned potential of the structure search. DFT may favour another mixture, so a sample that split could hold other phases, with other spectra.

The cross-sections are calculated for free atoms in their ground configurations, in the Hartree–Fock–Slater model, without relativity. For each electron of a shell l they are σ = (4π²αω/3)[l R(l − 1)² + (l + 1) R(l + 1)²]/(2l + 1), with R the radial dipole integral to the continuum. Each orbital is given the cross-section of the element's outermost shell of that kind. Where the filled s or p shell beneath is in the valence too, states within 6 eV of that deep band's peak are given the deep shell's cross-section instead. A d or f part with no such shell in the valence is mostly the neighbours' tails, and gets no weight.

| Shell | Level in the free atom (eV) | Barns per electron at 1.5 keV | Barns per electron at 6 keV | Radius set for the sphere (Å) | Share inside it |
| --- | --- | --- | --- | --- | --- |
| O 2s | -29.2 | 934 | 18.3 | 0.85 | 0.85 |
| O 2p | -14.2 | 63.5 | 0.31 | 0.85 | 0.778 |
| Na 3s | -5.1 | 85.5 | 2.13 | 1.45 | 0.228 |
| Na 3p | -3.0 | 5.25 | 0.0344 | 1.45 | 0.0663 |
| Na 2p | -36.3 | 423 | 2.74 | 1.45 | 0.999 |
| Fe 4s | -7.4 | 330 | 16.4 | 1.32 | 0.387 |
| Fe 4p | -3.6 | 87.4 | 1.55 | 1.32 | 0.124 |
| Fe 3d | -13.1 | 379 | 1.48 | 1.32 | 0.974 |
| Cu 4s | -6.9 | 288 | 15.4 | 1.32 | 0.382 |
| Cu 4p | -3.4 | 62.2 | 1.28 | 1.32 | 0.0978 |
| Cu 3d | -10.2 | 784 | 3.57 | 1.32 | 0.975 |

### NaFeCuO2, polymorph S1, ordering S107

In r²SCAN, on a 12×3×3 mesh, the Fermi level is at 5.0556 eV. The settings and the last cycles are below, and then, as a sample of VASP's projections, those of the highest filled band of spin up at the first k-point. The atoms are 24 O, 12 Na, 12 Fe, 12 Cu, in that order.

```
ENCUT = 500
ISMEAR = 0
SIGMA = 0.1
ISPIN = 2
METAGGA = R2SCAN
LORBIT = 1
RWIGS = 0.85 1.45 1.32 1.32

       N       E                     dE             d eps       ncg     rms          rms(c)
DAV:  27    -0.578722499005E+03   -0.81147E-04   -0.24098E-04 74880   0.307E-01    0.511E-02
DAV:  28    -0.578722536469E+03   -0.37464E-04   -0.87460E-05 53415   0.146E-01
   1 F= -.57872254E+03 E0= -.57868282E+03  d E =-.794322E-01  mag=    19.4889

band   288 # energy    5.01526141 # occ.  0.71605528
ion      s     py     pz     px    dxy    dyz    dz2    dxz  x2-y2  fy3x2   fxyz   fyz2    fz3   fxz2   fzx2    fx3    tot
    1  0.000  0.000  0.000  0.000  0.000  0.000  0.000  0.000  0.000  0.000  0.000  0.000  0.000  0.000  0.000  0.000  0.000
    2  0.001  0.005  0.001  0.000  0.000  0.000  0.000  0.000  0.000  0.000  0.000  0.000  0.000  0.000  0.000  0.000  0.006
    3  0.000  0.003  0.000  0.000  0.000  0.000  0.000  0.000  0.000  0.000  0.000  0.000  0.000  0.000  0.000  0.000  0.004
    4  0.000  0.000  0.000  0.000  0.000  0.000  0.000  0.000  0.000  0.000  0.000  0.000  0.000  0.000  0.000  0.000  0.000
    5  0.000  0.000  0.000  0.000  0.000  0.000  0.000  0.000  0.000  0.000  0.000  0.000  0.000  0.000  0.000  0.000  0.000
    6  0.000  0.002  0.001  0.000  0.000  0.000  0.000  0.000  0.000  0.000  0.000  0.000  0.000  0.000  0.000  0.000  0.004
    7  0.000  0.000  0.000  0.000  0.000  0.000  0.000  0.000  0.000  0.000  0.000  0.000  0.000  0.000  0.000  0.000  0.000
    8  0.000  0.000  0.000  0.000  0.000  0.000  0.000  0.000  0.000  0.000  0.000  0.000  0.000  0.000  0.000  0.000  0.000
    9  0.000  0.000  0.000  0.000  0.000  0.000  0.000  0.000  0.000  0.000  0.000  0.000  0.000  0.000  0.000  0.000  0.000
   10  0.000  0.002  0.001  0.000  0.000  0.000  0.000  0.000  0.000  0.000  0.000  0.000  0.000  0.000  0.000  0.000  0.004
   11  0.000  0.001  0.001  0.000  0.000  0.000  0.000  0.000  0.000  0.000  0.000  0.000  0.000  0.000  0.000  0.000  0.002
   12  0.000  0.000  0.000  0.000  0.000  0.000  0.000  0.000  0.000  0.000  0.000  0.000  0.000  0.000  0.000  0.000  0.000
   13  0.000  0.000  0.000  0.000  0.000  0.000  0.000  0.000  0.000  0.000  0.000  0.000  0.000  0.000  0.000  0.000  0.000
   14  0.000  0.000  0.000  0.000  0.000  0.000  0.000  0.000  0.000  0.000  0.000  0.000  0.000  0.000  0.000  0.000  0.000
   15  0.000  0.000  0.000  0.000  0.000  0.000  0.000  0.000  0.000  0.000  0.000  0.000  0.000  0.000  0.000  0.000  0.000
   16  0.000  0.001  0.000  0.000  0.000  0.000  0.000  0.000  0.000  0.000  0.000  0.000  0.000  0.000  0.000  0.000  0.001
   17  0.000  0.000  0.000  0.000  0.000  0.000  0.000  0.000  0.000  0.000  0.000  0.000  0.000  0.000  0.000  0.000  0.000
   18  0.001  0.008  0.007  0.000  0.000  0.000  0.000  0.000  0.001  0.000  0.000  0.000  0.000  0.000  0.000  0.000  0.017
   19  0.000  0.004  0.001  0.000  0.000  0.000  0.000  0.000  0.000  0.000  0.000  0.000  0.000  0.000  0.000  0.000  0.006
   20  0.000  0.000  0.000  0.000  0.000  0.000  0.000  0.000  0.000  0.000  0.000  0.000  0.000  0.000  0.000  0.000  0.000
   21  0.000  0.000  0.000  0.000  0.000  0.000  0.000  0.000  0.000  0.000  0.000  0.000  0.000  0.000  0.000  0.000  0.000
   22  0.000  0.000  0.001  0.000  0.000  0.000  0.000  0.000  0.000  0.000  0.000  0.000  0.000  0.000  0.000  0.000  0.001
   23  0.001  0.004  0.002  0.000  0.000  0.000  0.000  0.000  0.001  0.000  0.000  0.000  0.000  0.000  0.000  0.000  0.007
   24  0.000  0.000  0.000  0.000  0.000  0.000  0.000  0.000  0.000  0.000  0.000  0.000  0.000  0.000  0.000  0.000  0.000
   25  0.000  0.000  0.000  0.000  0.000  0.000  0.000  0.000  0.000  0.000  0.000  0.000  0.000  0.000  0.000  0.000  0.000
   26  0.001  0.000  0.000  0.000  0.000  0.000  0.000  0.000  0.000  0.000  0.000  0.000  0.000  0.000  0.000  0.000  0.001
   27  0.001  0.000  0.000  0.000  0.000  0.000  0.000  0.000  0.000  0.000  0.000  0.000  0.000  0.000  0.000  0.000  0.001
   28  0.000  0.000  0.000  0.000  0.000  0.000  0.000  0.000  0.000  0.000  0.000  0.000  0.000  0.000  0.000  0.000  0.001
   29  0.000  0.000  0.000  0.000  0.000  0.000  0.000  0.000  0.000  0.000  0.000  0.000  0.000  0.000  0.000  0.000  0.000
   30  0.000  0.000  0.000  0.000  0.000  0.000  0.000  0.000  0.000  0.000  0.000  0.000  0.000  0.000  0.000  0.000  0.001
   31  0.000  0.000  0.000  0.000  0.000  0.000  0.000  0.000  0.000  0.000  0.000  0.000  0.000  0.000  0.000  0.000  0.000
   32  0.000  0.000  0.000  0.000  0.000  0.000  0.000  0.000  0.001  0.000  0.000  0.000  0.000  0.000  0.000  0.000  0.002
   33  0.001  0.000  0.000  0.000  0.000  0.000  0.000  0.000  0.000  0.000  0.000  0.000  0.000  0.000  0.000  0.000  0.002
   34  0.000  0.000  0.000  0.000  0.000  0.000  0.000  0.000  0.000  0.000  0.000  0.000  0.000  0.000  0.000  0.000  0.000
   35  0.000  0.000  0.000  0.000  0.000  0.000  0.000  0.000  0.000  0.000  0.000  0.000  0.000  0.000  0.000  0.000  0.000
   36  0.000  0.000  0.000  0.000  0.000  0.000  0.000  0.000  0.000  0.000  0.000  0.000  0.000  0.000  0.000  0.000  0.000
   37  0.000  0.000  0.000  0.000  0.000  0.000  0.000  0.000  0.000  0.000  0.000  0.000  0.000  0.000  0.000  0.000  0.000
   38  0.001  0.000  0.000  0.000  0.000  0.071  0.004  0.000  0.040  0.000  0.000  0.000  0.000  0.000  0.000  0.000  0.116
   39  0.000  0.000  0.000  0.000  0.000  0.000  0.000  0.000  0.000  0.000  0.000  0.000  0.000  0.000  0.000  0.000  0.000
   40  0.000  0.000  0.000  0.000  0.000  0.000  0.000  0.000  0.000  0.000  0.000  0.000  0.000  0.000  0.000  0.000  0.000
   41  0.000  0.000  0.000  0.000  0.000  0.000  0.000  0.000  0.000  0.000  0.000  0.000  0.000  0.000  0.000  0.000  0.000
   42  0.001  0.000  0.000  0.000  0.000  0.048  0.008  0.000  0.026  0.000  0.000  0.000  0.000  0.000  0.000  0.000  0.082
   43  0.000  0.000  0.000  0.000  0.000  0.000  0.000  0.000  0.000  0.000  0.000  0.000  0.000  0.000  0.000  0.000  0.000
   44  0.000  0.000  0.000  0.000  0.000  0.000  0.000  0.000  0.000  0.000  0.000  0.000  0.000  0.000  0.000  0.000  0.001
   45  0.000  0.000  0.000  0.000  0.000  0.000  0.000  0.000  0.000  0.000  0.000  0.000  0.000  0.000  0.000  0.000  0.000
   46  0.002  0.000  0.000  0.000  0.000  0.079  0.000  0.000  0.066  0.000  0.000  0.000  0.000  0.000  0.000  0.000  0.147
   47  0.000  0.000  0.000  0.000  0.000  0.000  0.000  0.000  0.000  0.000  0.000  0.000  0.000  0.000  0.000  0.000  0.000
   48  0.004  0.000  0.000  0.000  0.000  0.236  0.043  0.000  0.151  0.000  0.000  0.000  0.000  0.000  0.000  0.000  0.434
   49  0.001  0.001  0.002  0.000  0.000  0.000  0.001  0.000  0.002  0.000  0.000  0.000  0.000  0.000  0.000  0.000  0.006
   50  0.000  0.000  0.001  0.000  0.000  0.000  0.000  0.000  0.000  0.000  0.000  0.000  0.000  0.000  0.000  0.000  0.002
   51  0.000  0.000  0.000  0.000  0.000  0.001  0.001  0.000  0.000  0.000  0.000  0.000  0.000  0.000  0.000  0.000  0.002
   52  0.000  0.000  0.001  0.000  0.000  0.000  0.000  0.000  0.000  0.000  0.000  0.000  0.000  0.000  0.000  0.000  0.002
   53  0.001  0.001  0.000  0.000  0.000  0.002  0.000  0.000  0.001  0.000  0.000  0.000  0.000  0.000  0.000  0.000  0.005
   54  0.000  0.000  0.000  0.000  0.000  0.001  0.000  0.000  0.000  0.000  0.000  0.000  0.000  0.000  0.000  0.000  0.001
   55  0.000  0.000  0.001  0.000  0.000  0.002  0.000  0.000  0.001  0.000  0.000  0.000  0.000  0.000  0.000  0.000  0.003
   56  0.000  0.000  0.000  0.000  0.000  0.002  0.000  0.000  0.000  0.000  0.000  0.000  0.000  0.000  0.000  0.000  0.002
   57  0.000  0.000  0.000  0.000  0.000  0.001  0.000  0.000  0.000  0.000  0.000  0.000  0.000  0.000  0.000  0.000  0.002
   58  0.000  0.001  0.003  0.000  0.000  0.002  0.001  0.000  0.003  0.000  0.000  0.000  0.000  0.000  0.000  0.000  0.009
   59  0.000  0.000  0.001  0.000  0.000  0.001  0.000  0.000  0.000  0.000  0.000  0.000  0.000  0.000  0.000  0.000  0.002
   60  0.000  0.000  0.002  0.000  0.000  0.000  0.002  0.000  0.003  0.000  0.000  0.000  0.000  0.000  0.000  0.000  0.007
tot    0.018  0.035  0.026  0.000  0.000  0.446  0.062  0.000  0.297  0.001  0.000  0.000  0.000  0.000  0.001  0.000  0.888
```

In LAK, on a 12×3×3 mesh, the Fermi level is at 5.4532 eV. The settings and the last cycles are below, and then, as a sample of VASP's projections, those of the highest filled band of spin up at the first k-point. The atoms are 24 O, 12 Na, 12 Fe, 12 Cu, in that order.

```
ENCUT = 500
ISMEAR = 0
SIGMA = 0.1
ISPIN = 2
METAGGA = LAK
LORBIT = 1
RWIGS = 0.85 1.45 1.32 1.32

       N       E                     dE             d eps       ncg     rms          rms(c)
DAV:  26    -0.466852109165E+02   -0.35770E-03   -0.18441E-04 66870   0.179E-01    0.361E-02
DAV:  27    -0.466852282408E+02   -0.17324E-04   -0.10190E-04 51900   0.129E-01
   1 F= -.46685228E+02 E0= -.46648402E+02  d E =-.736523E-01  mag=    19.5878

band   288 # energy    5.43391877 # occ.  0.60753114
ion      s     py     pz     px    dxy    dyz    dz2    dxz  x2-y2  fy3x2   fxyz   fyz2    fz3   fxz2   fzx2    fx3    tot
    1  0.000  0.000  0.000  0.000  0.000  0.000  0.000  0.000  0.000  0.000  0.000  0.000  0.000  0.000  0.000  0.000  0.000
    2  0.000  0.005  0.001  0.000  0.000  0.000  0.000  0.000  0.000  0.000  0.000  0.000  0.000  0.000  0.000  0.000  0.006
    3  0.000  0.003  0.000  0.000  0.000  0.000  0.000  0.000  0.000  0.000  0.000  0.000  0.000  0.000  0.000  0.000  0.003
    4  0.000  0.000  0.000  0.000  0.000  0.000  0.000  0.000  0.000  0.000  0.000  0.000  0.000  0.000  0.000  0.000  0.000
    5  0.000  0.000  0.000  0.000  0.000  0.000  0.000  0.000  0.000  0.000  0.000  0.000  0.000  0.000  0.000  0.000  0.000
    6  0.000  0.002  0.001  0.000  0.000  0.000  0.000  0.000  0.000  0.000  0.000  0.000  0.000  0.000  0.000  0.000  0.003
    7  0.000  0.000  0.000  0.000  0.000  0.000  0.000  0.000  0.000  0.000  0.000  0.000  0.000  0.000  0.000  0.000  0.000
    8  0.000  0.000  0.000  0.000  0.000  0.000  0.000  0.000  0.000  0.000  0.000  0.000  0.000  0.000  0.000  0.000  0.000
    9  0.000  0.000  0.000  0.000  0.000  0.000  0.000  0.000  0.000  0.000  0.000  0.000  0.000  0.000  0.000  0.000  0.000
   10  0.000  0.002  0.001  0.000  0.000  0.000  0.000  0.000  0.000  0.000  0.000  0.000  0.000  0.000  0.000  0.000  0.004
   11  0.000  0.001  0.001  0.000  0.000  0.000  0.000  0.000  0.000  0.000  0.000  0.000  0.000  0.000  0.000  0.000  0.002
   12  0.000  0.000  0.000  0.000  0.000  0.000  0.000  0.000  0.000  0.000  0.000  0.000  0.000  0.000  0.000  0.000  0.000
   13  0.000  0.000  0.000  0.000  0.000  0.000  0.000  0.000  0.000  0.000  0.000  0.000  0.000  0.000  0.000  0.000  0.000
   14  0.000  0.000  0.000  0.000  0.000  0.000  0.000  0.000  0.000  0.000  0.000  0.000  0.000  0.000  0.000  0.000  0.000
   15  0.000  0.000  0.000  0.000  0.000  0.000  0.000  0.000  0.000  0.000  0.000  0.000  0.000  0.000  0.000  0.000  0.000
   16  0.000  0.000  0.000  0.000  0.000  0.000  0.000  0.000  0.000  0.000  0.000  0.000  0.000  0.000  0.000  0.000  0.001
   17  0.000  0.000  0.000  0.000  0.000  0.000  0.000  0.000  0.000  0.000  0.000  0.000  0.000  0.000  0.000  0.000  0.000
   18  0.001  0.008  0.007  0.000  0.000  0.000  0.000  0.000  0.001  0.000  0.000  0.000  0.000  0.000  0.000  0.000  0.017
   19  0.000  0.004  0.001  0.000  0.000  0.000  0.000  0.000  0.000  0.000  0.000  0.000  0.000  0.000  0.000  0.000  0.006
   20  0.000  0.000  0.000  0.000  0.000  0.000  0.000  0.000  0.000  0.000  0.000  0.000  0.000  0.000  0.000  0.000  0.000
   21  0.000  0.000  0.000  0.000  0.000  0.000  0.000  0.000  0.000  0.000  0.000  0.000  0.000  0.000  0.000  0.000  0.000
   22  0.000  0.000  0.000  0.000  0.000  0.000  0.000  0.000  0.000  0.000  0.000  0.000  0.000  0.000  0.000  0.000  0.001
   23  0.001  0.004  0.002  0.000  0.000  0.000  0.000  0.000  0.001  0.000  0.000  0.000  0.000  0.000  0.000  0.000  0.008
   24  0.000  0.000  0.000  0.000  0.000  0.000  0.000  0.000  0.000  0.000  0.000  0.000  0.000  0.000  0.000  0.000  0.000
   25  0.000  0.000  0.000  0.000  0.000  0.000  0.000  0.000  0.000  0.000  0.000  0.000  0.000  0.000  0.000  0.000  0.000
   26  0.001  0.000  0.000  0.000  0.000  0.000  0.000  0.000  0.000  0.000  0.000  0.000  0.000  0.000  0.000  0.000  0.001
   27  0.001  0.000  0.000  0.000  0.000  0.000  0.000  0.000  0.000  0.000  0.000  0.000  0.000  0.000  0.000  0.000  0.001
   28  0.000  0.000  0.000  0.000  0.000  0.000  0.000  0.000  0.000  0.000  0.000  0.000  0.000  0.000  0.000  0.000  0.001
   29  0.000  0.000  0.000  0.000  0.000  0.000  0.000  0.000  0.000  0.000  0.000  0.000  0.000  0.000  0.000  0.000  0.000
   30  0.000  0.000  0.000  0.000  0.000  0.000  0.000  0.000  0.000  0.000  0.000  0.000  0.000  0.000  0.000  0.000  0.001
   31  0.000  0.000  0.000  0.000  0.000  0.000  0.000  0.000  0.000  0.000  0.000  0.000  0.000  0.000  0.000  0.000  0.000
   32  0.000  0.000  0.000  0.000  0.000  0.000  0.001  0.000  0.001  0.000  0.000  0.000  0.000  0.000  0.000  0.000  0.002
   33  0.001  0.000  0.000  0.000  0.000  0.000  0.000  0.000  0.000  0.000  0.000  0.000  0.000  0.000  0.000  0.000  0.002
   34  0.000  0.000  0.000  0.000  0.000  0.000  0.000  0.000  0.000  0.000  0.000  0.000  0.000  0.000  0.000  0.000  0.000
   35  0.000  0.000  0.000  0.000  0.000  0.000  0.000  0.000  0.000  0.000  0.000  0.000  0.000  0.000  0.000  0.000  0.000
   36  0.000  0.000  0.000  0.000  0.000  0.000  0.000  0.000  0.000  0.000  0.000  0.000  0.000  0.000  0.000  0.000  0.000
   37  0.000  0.000  0.000  0.000  0.000  0.000  0.000  0.000  0.000  0.000  0.000  0.000  0.000  0.000  0.000  0.000  0.000
   38  0.001  0.000  0.000  0.000  0.000  0.063  0.004  0.000  0.037  0.000  0.000  0.000  0.000  0.000  0.000  0.000  0.106
   39  0.000  0.000  0.000  0.000  0.000  0.000  0.000  0.000  0.000  0.000  0.000  0.000  0.000  0.000  0.000  0.000  0.000
   40  0.000  0.000  0.000  0.000  0.000  0.000  0.000  0.000  0.000  0.000  0.000  0.000  0.000  0.000  0.000  0.000  0.000
   41  0.000  0.000  0.000  0.000  0.000  0.000  0.000  0.000  0.000  0.000  0.000  0.000  0.000  0.000  0.000  0.000  0.000
   42  0.001  0.000  0.000  0.000  0.000  0.045  0.008  0.000  0.025  0.000  0.000  0.000  0.000  0.000  0.000  0.000  0.080
   43  0.000  0.000  0.000  0.000  0.000  0.000  0.000  0.000  0.000  0.000  0.000  0.000  0.000  0.000  0.000  0.000  0.000
   44  0.000  0.000  0.000  0.000  0.000  0.000  0.000  0.000  0.000  0.000  0.000  0.000  0.000  0.000  0.000  0.000  0.000
   45  0.000  0.000  0.000  0.000  0.000  0.000  0.000  0.000  0.000  0.000  0.000  0.000  0.000  0.000  0.000  0.000  0.000
   46  0.002  0.000  0.000  0.000  0.000  0.073  0.000  0.000  0.065  0.000  0.000  0.000  0.000  0.000  0.000  0.000  0.140
   47  0.000  0.000  0.000  0.000  0.000  0.000  0.000  0.000  0.000  0.000  0.000  0.000  0.000  0.000  0.000  0.000  0.000
   48  0.004  0.000  0.000  0.000  0.000  0.241  0.048  0.000  0.162  0.000  0.000  0.000  0.000  0.000  0.000  0.000  0.456
   49  0.001  0.001  0.002  0.000  0.000  0.000  0.001  0.000  0.002  0.000  0.000  0.000  0.000  0.000  0.000  0.000  0.006
   50  0.000  0.000  0.001  0.000  0.000  0.000  0.000  0.000  0.000  0.000  0.000  0.000  0.000  0.000  0.000  0.000  0.002
   51  0.000  0.000  0.000  0.000  0.000  0.001  0.001  0.000  0.000  0.000  0.000  0.000  0.000  0.000  0.000  0.000  0.002
   52  0.000  0.000  0.001  0.000  0.000  0.000  0.000  0.000  0.000  0.000  0.000  0.000  0.000  0.000  0.000  0.000  0.002
   53  0.001  0.001  0.000  0.000  0.000  0.002  0.000  0.000  0.001  0.000  0.000  0.000  0.000  0.000  0.000  0.000  0.005
   54  0.000  0.000  0.000  0.000  0.000  0.001  0.000  0.000  0.000  0.000  0.000  0.000  0.000  0.000  0.000  0.000  0.002
   55  0.000  0.000  0.001  0.000  0.000  0.001  0.000  0.000  0.001  0.000  0.000  0.000  0.000  0.000  0.000  0.000  0.003
   56  0.000  0.000  0.000  0.000  0.000  0.002  0.000  0.000  0.000  0.000  0.000  0.000  0.000  0.000  0.000  0.000  0.002
   57  0.000  0.000  0.001  0.000  0.000  0.001  0.000  0.000  0.000  0.000  0.000  0.000  0.000  0.000  0.000  0.000  0.002
   58  0.000  0.001  0.003  0.000  0.000  0.001  0.000  0.000  0.002  0.000  0.000  0.000  0.000  0.000  0.000  0.000  0.008
   59  0.000  0.000  0.001  0.000  0.000  0.001  0.000  0.000  0.000  0.000  0.000  0.000  0.000  0.000  0.000  0.000  0.002
   60  0.000  0.000  0.002  0.000  0.000  0.000  0.002  0.000  0.003  0.000  0.000  0.000  0.000  0.000  0.000  0.000  0.007
tot    0.018  0.034  0.026  0.000  0.000  0.434  0.068  0.000  0.303  0.001  0.000  0.000  0.000  0.000  0.001  0.000  0.886
```

The filled states of r²SCAN, per eV and atom, summed from VASP's projections with a Gaussian of standard deviation 0.15 eV, and the two spectra in barns per eV and atom, are below. Rows with next to no filled states are left out.

| Binding energy (eV) | O s | O p | Na s | Na p | Na d | Fe s | Fe p | Fe d | Fe f | Cu s | Cu p | Cu d | At 1.5 keV | At 6 keV |
| --- | --- | --- | --- | --- | --- | --- | --- | --- | --- | --- | --- | --- | --- | --- |
| -0.4 | 0.000 | 0.000 | 0.000 | 0.000 | 0.000 | 0.000 | 0.000 | 0.001 | 0.000 | 0.000 | 0.000 | 0.000 | 5.05 | 0.0528 |
| -0.2 | 0.000 | 0.001 | 0.000 | 0.000 | 0.000 | 0.000 | 0.000 | 0.013 | 0.000 | 0.001 | 0.002 | 0.004 | 14.6 | 0.156 |
| 0.0 | 0.000 | 0.004 | 0.001 | 0.001 | 0.000 | 0.000 | 0.000 | 0.033 | 0.000 | 0.004 | 0.006 | 0.015 | 26.4 | 0.29 |
| 0.2 | 0.000 | 0.005 | 0.001 | 0.001 | 0.000 | 0.000 | 0.000 | 0.022 | 0.000 | 0.004 | 0.007 | 0.024 | 34 | 0.386 |
| 0.4 | 0.000 | 0.006 | 0.002 | 0.001 | 0.000 | 0.000 | 0.000 | 0.007 | 0.000 | 0.004 | 0.007 | 0.027 | 39.2 | 0.449 |
| 0.6 | 0.000 | 0.008 | 0.002 | 0.002 | 0.000 | 0.000 | 0.000 | 0.006 | 0.000 | 0.006 | 0.009 | 0.038 | 50.6 | 0.533 |
| 0.8 | 0.000 | 0.025 | 0.001 | 0.001 | 0.000 | 0.000 | 0.000 | 0.016 | 0.000 | 0.006 | 0.009 | 0.049 | 80.2 | 0.677 |
| 1.0 | 0.001 | 0.091 | 0.001 | 0.002 | 0.001 | 0.000 | 0.001 | 0.061 | 0.000 | 0.005 | 0.007 | 0.097 | 142 | 0.958 |
| 1.2 | 0.001 | 0.157 | 0.002 | 0.003 | 0.002 | 0.000 | 0.001 | 0.107 | 0.001 | 0.006 | 0.009 | 0.201 | 235 | 1.41 |
| 1.4 | 0.002 | 0.157 | 0.002 | 0.003 | 0.002 | 0.000 | 0.002 | 0.109 | 0.001 | 0.006 | 0.010 | 0.336 | 348 | 1.96 |
| 1.6 | 0.003 | 0.150 | 0.002 | 0.004 | 0.002 | 0.001 | 0.002 | 0.109 | 0.001 | 0.006 | 0.008 | 0.493 | 474 | 2.54 |
| 1.8 | 0.003 | 0.146 | 0.003 | 0.005 | 0.002 | 0.001 | 0.003 | 0.111 | 0.001 | 0.006 | 0.008 | 0.671 | 601 | 3.13 |
| 2.0 | 0.004 | 0.127 | 0.003 | 0.004 | 0.002 | 0.001 | 0.003 | 0.099 | 0.001 | 0.005 | 0.009 | 0.845 | 695 | 3.55 |
| 2.2 | 0.003 | 0.112 | 0.003 | 0.004 | 0.002 | 0.001 | 0.004 | 0.081 | 0.001 | 0.005 | 0.009 | 0.893 | 706 | 3.61 |
| 2.4 | 0.002 | 0.105 | 0.002 | 0.003 | 0.002 | 0.001 | 0.004 | 0.053 | 0.002 | 0.005 | 0.010 | 0.737 | 628 | 3.26 |
| 2.6 | 0.001 | 0.108 | 0.002 | 0.003 | 0.002 | 0.001 | 0.005 | 0.031 | 0.003 | 0.006 | 0.011 | 0.558 | 523 | 2.81 |
| 2.8 | 0.001 | 0.131 | 0.002 | 0.003 | 0.002 | 0.001 | 0.007 | 0.026 | 0.003 | 0.006 | 0.013 | 0.477 | 452 | 2.54 |
| 3.0 | 0.001 | 0.185 | 0.003 | 0.004 | 0.003 | 0.001 | 0.010 | 0.033 | 0.005 | 0.006 | 0.015 | 0.442 | 433 | 2.5 |
| 3.2 | 0.001 | 0.252 | 0.004 | 0.005 | 0.004 | 0.001 | 0.014 | 0.052 | 0.006 | 0.006 | 0.015 | 0.478 | 447 | 2.64 |
| 3.4 | 0.002 | 0.316 | 0.005 | 0.007 | 0.005 | 0.002 | 0.019 | 0.081 | 0.007 | 0.006 | 0.015 | 0.480 | 463 | 2.79 |
| 3.6 | 0.002 | 0.351 | 0.007 | 0.007 | 0.006 | 0.003 | 0.022 | 0.116 | 0.007 | 0.006 | 0.016 | 0.445 | 458 | 2.85 |
| 3.8 | 0.003 | 0.344 | 0.006 | 0.008 | 0.006 | 0.004 | 0.022 | 0.143 | 0.006 | 0.006 | 0.017 | 0.386 | 437 | 2.84 |
| 4.0 | 0.003 | 0.334 | 0.005 | 0.008 | 0.006 | 0.006 | 0.022 | 0.164 | 0.005 | 0.008 | 0.017 | 0.345 | 409 | 2.85 |
| 4.2 | 0.003 | 0.343 | 0.005 | 0.008 | 0.006 | 0.008 | 0.021 | 0.191 | 0.004 | 0.012 | 0.016 | 0.286 | 381 | 2.9 |
| 4.4 | 0.003 | 0.322 | 0.005 | 0.008 | 0.005 | 0.010 | 0.018 | 0.217 | 0.003 | 0.017 | 0.017 | 0.240 | 354 | 2.99 |
| 4.6 | 0.003 | 0.298 | 0.004 | 0.007 | 0.004 | 0.013 | 0.017 | 0.249 | 0.003 | 0.021 | 0.016 | 0.193 | 323 | 3.02 |
| 4.8 | 0.003 | 0.271 | 0.004 | 0.006 | 0.004 | 0.013 | 0.016 | 0.267 | 0.003 | 0.023 | 0.015 | 0.136 | 281 | 2.85 |
| 5.0 | 0.002 | 0.208 | 0.004 | 0.005 | 0.003 | 0.011 | 0.013 | 0.240 | 0.002 | 0.022 | 0.012 | 0.089 | 231 | 2.5 |
| 5.2 | 0.002 | 0.147 | 0.003 | 0.004 | 0.002 | 0.008 | 0.010 | 0.192 | 0.001 | 0.019 | 0.009 | 0.054 | 188 | 2.17 |
| 5.4 | 0.003 | 0.152 | 0.004 | 0.005 | 0.002 | 0.009 | 0.013 | 0.187 | 0.001 | 0.018 | 0.008 | 0.034 | 168 | 2.05 |
| 5.6 | 0.004 | 0.177 | 0.005 | 0.006 | 0.003 | 0.012 | 0.016 | 0.245 | 0.001 | 0.017 | 0.008 | 0.024 | 167 | 2.07 |
| 5.8 | 0.004 | 0.160 | 0.004 | 0.004 | 0.002 | 0.015 | 0.012 | 0.250 | 0.001 | 0.015 | 0.007 | 0.019 | 166 | 2.1 |
| 6.0 | 0.004 | 0.173 | 0.003 | 0.005 | 0.003 | 0.016 | 0.013 | 0.223 | 0.001 | 0.012 | 0.006 | 0.017 | 165 | 2.13 |
| 6.2 | 0.005 | 0.207 | 0.003 | 0.006 | 0.003 | 0.019 | 0.017 | 0.229 | 0.001 | 0.014 | 0.007 | 0.021 | 164 | 2.18 |
| 6.4 | 0.004 | 0.192 | 0.003 | 0.005 | 0.003 | 0.018 | 0.013 | 0.215 | 0.001 | 0.015 | 0.007 | 0.018 | 159 | 2.15 |
| 6.6 | 0.003 | 0.163 | 0.002 | 0.004 | 0.002 | 0.016 | 0.009 | 0.198 | 0.001 | 0.016 | 0.007 | 0.014 | 155 | 2.04 |
| 6.8 | 0.003 | 0.167 | 0.003 | 0.003 | 0.002 | 0.013 | 0.007 | 0.257 | 0.001 | 0.015 | 0.006 | 0.012 | 159 | 1.92 |
| 7.0 | 0.002 | 0.176 | 0.003 | 0.003 | 0.001 | 0.010 | 0.008 | 0.313 | 0.000 | 0.014 | 0.005 | 0.010 | 162 | 1.82 |
| 7.2 | 0.002 | 0.159 | 0.004 | 0.003 | 0.001 | 0.010 | 0.009 | 0.275 | 0.000 | 0.015 | 0.004 | 0.008 | 148 | 1.7 |
| 7.4 | 0.002 | 0.123 | 0.004 | 0.002 | 0.001 | 0.010 | 0.007 | 0.196 | 0.000 | 0.012 | 0.003 | 0.006 | 119 | 1.52 |
| 7.6 | 0.001 | 0.083 | 0.003 | 0.002 | 0.001 | 0.010 | 0.004 | 0.115 | 0.000 | 0.013 | 0.003 | 0.004 | 87.3 | 1.33 |
| 7.8 | 0.001 | 0.061 | 0.001 | 0.001 | 0.000 | 0.009 | 0.002 | 0.074 | 0.000 | 0.013 | 0.003 | 0.004 | 61.4 | 1.12 |
| 8.0 | 0.000 | 0.040 | 0.001 | 0.001 | 0.000 | 0.006 | 0.001 | 0.044 | 0.000 | 0.012 | 0.002 | 0.002 | 41.1 | 0.897 |
| 8.2 | 0.000 | 0.017 | 0.000 | 0.000 | 0.000 | 0.003 | 0.000 | 0.018 | 0.000 | 0.011 | 0.001 | 0.001 | 25.1 | 0.673 |
| 8.4 | 0.000 | 0.005 | 0.000 | 0.000 | 0.000 | 0.001 | 0.000 | 0.004 | 0.000 | 0.010 | 0.001 | 0.000 | 14.7 | 0.505 |
| 8.6 | 0.000 | 0.003 | 0.000 | 0.000 | 0.000 | 0.000 | 0.000 | 0.002 | 0.000 | 0.010 | 0.001 | 0.000 | 8.98 | 0.373 |
| 8.8 | 0.000 | 0.001 | 0.000 | 0.000 | 0.000 | 0.000 | 0.000 | 0.001 | 0.000 | 0.005 | 0.000 | 0.000 | 4.92 | 0.222 |
| 9.0 | 0.000 | 0.000 | 0.000 | 0.000 | 0.000 | 0.000 | 0.000 | 0.000 | 0.000 | 0.001 | 0.000 | 0.000 | 1.88 | 0.0867 |
| 18.4 | 0.003 | 0.000 | 0.000 | 0.000 | 0.000 | 0.000 | 0.000 | 0.000 | 0.000 | 0.000 | 0.000 | 0.000 | 31.2 | 0.602 |
| 18.6 | 0.048 | 0.000 | 0.000 | 0.001 | 0.000 | 0.000 | 0.001 | 0.002 | 0.000 | 0.000 | 0.000 | 0.000 | 104 | 2.01 |
| 18.8 | 0.214 | 0.000 | 0.001 | 0.004 | 0.002 | 0.001 | 0.006 | 0.008 | 0.001 | 0.000 | 0.000 | 0.000 | 211 | 4.08 |
| 19.0 | 0.313 | 0.001 | 0.001 | 0.006 | 0.002 | 0.002 | 0.009 | 0.010 | 0.002 | 0.000 | 0.000 | 0.000 | 277 | 5.38 |
| 19.2 | 0.204 | 0.000 | 0.001 | 0.004 | 0.001 | 0.002 | 0.006 | 0.005 | 0.001 | 0.000 | 0.000 | 0.000 | 292 | 5.69 |
| 19.4 | 0.229 | 0.000 | 0.001 | 0.004 | 0.001 | 0.002 | 0.006 | 0.007 | 0.001 | 0.000 | 0.001 | 0.001 | 350 | 6.83 |
| 19.6 | 0.480 | 0.001 | 0.002 | 0.009 | 0.003 | 0.004 | 0.012 | 0.016 | 0.003 | 0.001 | 0.001 | 0.001 | 450 | 8.78 |
| 19.8 | 0.486 | 0.001 | 0.002 | 0.009 | 0.002 | 0.006 | 0.013 | 0.014 | 0.003 | 0.001 | 0.002 | 0.002 | 460 | 9.02 |
| 20.0 | 0.272 | 0.001 | 0.001 | 0.004 | 0.001 | 0.006 | 0.007 | 0.006 | 0.002 | 0.001 | 0.002 | 0.001 | 361 | 7.15 |
| 20.2 | 0.197 | 0.000 | 0.001 | 0.003 | 0.000 | 0.007 | 0.005 | 0.003 | 0.001 | 0.001 | 0.002 | 0.002 | 259 | 5.19 |
| 20.4 | 0.168 | 0.000 | 0.001 | 0.002 | 0.000 | 0.007 | 0.004 | 0.003 | 0.001 | 0.001 | 0.002 | 0.001 | 192 | 3.9 |
| 20.6 | 0.112 | 0.000 | 0.000 | 0.001 | 0.000 | 0.006 | 0.002 | 0.001 | 0.000 | 0.001 | 0.001 | 0.001 | 137 | 2.81 |
| 20.8 | 0.067 | 0.000 | 0.000 | 0.001 | 0.000 | 0.004 | 0.001 | 0.001 | 0.000 | 0.001 | 0.001 | 0.001 | 87.7 | 1.82 |
| 21.0 | 0.036 | 0.000 | 0.000 | 0.000 | 0.000 | 0.003 | 0.001 | 0.000 | 0.000 | 0.000 | 0.000 | 0.000 | 49.1 | 1.03 |
| 21.2 | 0.013 | 0.000 | 0.000 | 0.000 | 0.000 | 0.001 | 0.000 | 0.000 | 0.000 | 0.000 | 0.000 | 0.000 | 22.6 | 0.479 |
| 21.4 | 0.002 | 0.000 | 0.000 | 0.000 | 0.000 | 0.000 | 0.000 | 0.000 | 0.000 | 0.000 | 0.000 | 0.000 | 7.75 | 0.165 |
| 23.4 | 0.000 | 0.000 | 0.000 | 0.022 | 0.000 | 0.000 | 0.000 | 0.000 | 0.000 | 0.000 | 0.000 | 0.000 | 47.5 | 0.313 |
| 23.6 | 0.001 | 0.000 | 0.000 | 0.239 | 0.000 | 0.000 | 0.000 | 0.000 | 0.000 | 0.000 | 0.000 | 0.000 | 136 | 0.901 |
| 23.8 | 0.003 | 0.000 | 0.000 | 0.677 | 0.000 | 0.000 | 0.000 | 0.000 | 0.000 | 0.000 | 0.000 | 0.000 | 251 | 1.66 |
| 24.0 | 0.004 | 0.000 | 0.000 | 0.874 | 0.000 | 0.000 | 0.000 | 0.000 | 0.000 | 0.000 | 0.000 | 0.000 | 325 | 2.16 |
| 24.2 | 0.004 | 0.000 | 0.000 | 0.845 | 0.000 | 0.000 | 0.000 | 0.000 | 0.000 | 0.000 | 0.000 | 0.000 | 319 | 2.12 |
| 24.4 | 0.002 | 0.000 | 0.000 | 0.589 | 0.000 | 0.000 | 0.000 | 0.000 | 0.000 | 0.000 | 0.000 | 0.000 | 255 | 1.68 |
| 24.6 | 0.001 | 0.000 | 0.000 | 0.353 | 0.000 | 0.000 | 0.000 | 0.000 | 0.000 | 0.000 | 0.000 | 0.000 | 190 | 1.25 |
| 24.8 | 0.001 | 0.000 | 0.000 | 0.314 | 0.000 | 0.000 | 0.000 | 0.000 | 0.000 | 0.000 | 0.000 | 0.000 | 181 | 1.19 |
| 25.0 | 0.001 | 0.000 | 0.000 | 0.518 | 0.000 | 0.000 | 0.000 | 0.000 | 0.000 | 0.000 | 0.000 | 0.000 | 227 | 1.49 |
| 25.2 | 0.002 | 0.000 | 0.000 | 0.833 | 0.000 | 0.000 | 0.000 | 0.000 | 0.000 | 0.000 | 0.000 | 0.000 | 255 | 1.67 |
| 25.4 | 0.001 | 0.000 | 0.000 | 0.510 | 0.000 | 0.000 | 0.000 | 0.000 | 0.000 | 0.000 | 0.000 | 0.000 | 196 | 1.28 |
| 25.6 | 0.000 | 0.000 | 0.000 | 0.115 | 0.000 | 0.000 | 0.000 | 0.000 | 0.000 | 0.000 | 0.000 | 0.000 | 94.4 | 0.618 |
| 25.8 | 0.000 | 0.000 | 0.000 | 0.008 | 0.000 | 0.000 | 0.000 | 0.000 | 0.000 | 0.000 | 0.000 | 0.000 | 27.9 | 0.183 |

The peaks at 1.5 keV are below. A peak's place in LAK is the energy that has the same share of the electrons above it.

| Phase | Binding energy (eV) | In LAK (eV) | Height (b/eV per atom) | Made of |
| --- | --- | --- | --- | --- |
| S107 | 2.1 ± 0.1 | 2.2 | 712 | Cu d 91% |
| S107 | 19.7 ± 0.8 | 20.5 | 472 | O s 95% |
| S107 | 24.1 ± 0.5 | 24.6 | 332 | Na p 99% |
| S107 | 25.2 ± 0.4 | 25.6 | 255 | Na p 99% |

### NaFeO2, a competing phase

In r²SCAN, on a 11×11×5 mesh, the highest filled level is at 4.6694 eV. The settings and the last cycles are below, and then, as a sample of VASP's projections, those of the highest filled band of spin up at the first k-point. The atoms are 2 O, 1 Na, 1 Fe, in that order.

```
ENCUT = 500
ISMEAR = 0
SIGMA = 0.03
ISPIN = 2
METAGGA = R2SCAN
LORBIT = 1
RWIGS = 0.85 1.45 1.32

       N       E                     dE             d eps       ncg     rms          rms(c)
DAV:  17    -0.382262322793E+02   -0.18843E-04   -0.63793E-06 19560   0.484E-02    0.127E-02
DAV:  18    -0.382262337966E+02   -0.15172E-05   -0.11881E-06 13372   0.304E-02
   1 F= -.38226234E+02 E0= -.38226234E+02  d E =-.897623E-11  mag=     5.0000

band    20 # energy    4.61121441 # occ.  1.00000000
ion      s     py     pz     px    dxy    dyz    dz2    dxz  x2-y2  fy3x2   fxyz   fyz2    fz3   fxz2   fzx2    fx3    tot
    1  0.000  0.198  0.000  0.063  0.000  0.000  0.000  0.000  0.000  0.000  0.000  0.000  0.000  0.000  0.000  0.000  0.261
    2  0.000  0.198  0.000  0.063  0.000  0.000  0.000  0.000  0.000  0.000  0.000  0.000  0.000  0.000  0.000  0.000  0.261
    3  0.000  0.000  0.000  0.000  0.002  0.005  0.000  0.002  0.006  0.000  0.000  0.000  0.000  0.000  0.000  0.000  0.015
    4  0.000  0.000  0.000  0.000  0.051  0.088  0.000  0.028  0.161  0.000  0.000  0.000  0.000  0.000  0.000  0.000  0.328
tot    0.000  0.395  0.000  0.126  0.053  0.094  0.000  0.030  0.167  0.000  0.000  0.000  0.000  0.000  0.000  0.000  0.865
```

In LAK, on a 11×11×5 mesh, the highest filled level is at 4.6888 eV. The settings and the last cycles are below, and then, as a sample of VASP's projections, those of the highest filled band of spin up at the first k-point. The atoms are 2 O, 1 Na, 1 Fe, in that order.

```
ENCUT = 500
ISMEAR = 0
SIGMA = 0.03
ISPIN = 2
METAGGA = LAK
LORBIT = 1
RWIGS = 0.85 1.45 1.32

       N       E                     dE             d eps       ncg     rms          rms(c)
DAV:  22    -0.161451604826E+02    0.15812E-04   -0.29995E-07 13084   0.163E-02    0.422E-03
DAV:  23    -0.161451594345E+02    0.10481E-05   -0.19363E-07 12944   0.145E-02
   1 F= -.16145159E+02 E0= -.16145159E+02  d E =-.521636E-29  mag=     5.0000

band    20 # energy    4.62826065 # occ.  1.00000000
ion      s     py     pz     px    dxy    dyz    dz2    dxz  x2-y2  fy3x2   fxyz   fyz2    fz3   fxz2   fzx2    fx3    tot
    1  0.000  0.241  0.000  0.027  0.000  0.000  0.000  0.000  0.000  0.000  0.000  0.000  0.000  0.000  0.000  0.000  0.268
    2  0.000  0.241  0.000  0.027  0.000  0.000  0.000  0.000  0.000  0.000  0.000  0.000  0.000  0.000  0.000  0.000  0.268
    3  0.000  0.000  0.000  0.000  0.001  0.007  0.000  0.001  0.008  0.000  0.000  0.000  0.000  0.000  0.000  0.000  0.016
    4  0.000  0.000  0.000  0.000  0.020  0.098  0.000  0.011  0.180  0.000  0.000  0.000  0.000  0.000  0.000  0.000  0.308
tot    0.000  0.481  0.000  0.053  0.021  0.105  0.000  0.011  0.188  0.000  0.000  0.000  0.000  0.000  0.000  0.000  0.859
```

The filled states of r²SCAN, per eV and atom, summed from VASP's projections with a Gaussian of standard deviation 0.15 eV, and the two spectra in barns per eV and atom, are below. Rows with next to no filled states are left out.

| Binding energy (eV) | O s | O p | Na s | Na p | Na d | Fe s | Fe p | Fe d | Fe f | At 1.5 keV | At 6 keV |
| --- | --- | --- | --- | --- | --- | --- | --- | --- | --- | --- | --- |
| -0.2 | 0.000 | 0.009 | 0.000 | 0.000 | 0.000 | 0.000 | 0.000 | 0.005 | 0.000 | 11.1 | 0.0485 |
| 0.0 | 0.000 | 0.070 | 0.000 | 0.001 | 0.001 | 0.000 | 0.000 | 0.045 | 0.000 | 30.9 | 0.139 |
| 0.2 | 0.001 | 0.189 | 0.001 | 0.002 | 0.003 | 0.000 | 0.001 | 0.124 | 0.001 | 57.7 | 0.269 |
| 0.4 | 0.002 | 0.223 | 0.001 | 0.004 | 0.004 | 0.000 | 0.001 | 0.154 | 0.001 | 81 | 0.398 |
| 0.6 | 0.005 | 0.263 | 0.003 | 0.009 | 0.006 | 0.000 | 0.001 | 0.197 | 0.002 | 93.8 | 0.489 |
| 0.8 | 0.006 | 0.246 | 0.005 | 0.010 | 0.004 | 0.000 | 0.002 | 0.194 | 0.002 | 87.3 | 0.482 |
| 1.0 | 0.004 | 0.137 | 0.004 | 0.005 | 0.002 | 0.000 | 0.002 | 0.099 | 0.002 | 62.4 | 0.37 |
| 1.2 | 0.002 | 0.107 | 0.002 | 0.003 | 0.002 | 0.000 | 0.003 | 0.035 | 0.003 | 38.1 | 0.255 |
| 1.4 | 0.001 | 0.133 | 0.002 | 0.003 | 0.003 | 0.000 | 0.005 | 0.013 | 0.004 | 28.1 | 0.219 |
| 1.6 | 0.001 | 0.188 | 0.002 | 0.004 | 0.004 | 0.000 | 0.008 | 0.013 | 0.006 | 31.3 | 0.262 |
| 1.8 | 0.001 | 0.230 | 0.002 | 0.004 | 0.004 | 0.000 | 0.011 | 0.021 | 0.007 | 44.7 | 0.372 |
| 2.0 | 0.001 | 0.379 | 0.002 | 0.007 | 0.007 | 0.000 | 0.020 | 0.051 | 0.011 | 65.7 | 0.549 |
| 2.2 | 0.002 | 0.446 | 0.005 | 0.009 | 0.008 | 0.001 | 0.028 | 0.075 | 0.011 | 87.7 | 0.752 |
| 2.4 | 0.002 | 0.465 | 0.008 | 0.009 | 0.009 | 0.002 | 0.032 | 0.100 | 0.011 | 106 | 0.92 |
| 2.6 | 0.003 | 0.435 | 0.009 | 0.009 | 0.008 | 0.003 | 0.031 | 0.140 | 0.009 | 121 | 1.04 |
| 2.8 | 0.003 | 0.417 | 0.008 | 0.010 | 0.009 | 0.003 | 0.030 | 0.172 | 0.007 | 137 | 1.15 |
| 3.0 | 0.004 | 0.492 | 0.006 | 0.013 | 0.011 | 0.005 | 0.036 | 0.206 | 0.007 | 157 | 1.32 |
| 3.2 | 0.004 | 0.529 | 0.006 | 0.015 | 0.011 | 0.009 | 0.031 | 0.267 | 0.006 | 173 | 1.53 |
| 3.4 | 0.003 | 0.447 | 0.006 | 0.012 | 0.007 | 0.017 | 0.021 | 0.284 | 0.004 | 177 | 1.71 |
| 3.6 | 0.004 | 0.303 | 0.005 | 0.008 | 0.005 | 0.024 | 0.016 | 0.259 | 0.003 | 169 | 1.82 |
| 3.8 | 0.005 | 0.217 | 0.003 | 0.006 | 0.004 | 0.027 | 0.014 | 0.287 | 0.002 | 155 | 1.73 |
| 4.0 | 0.003 | 0.155 | 0.002 | 0.005 | 0.003 | 0.017 | 0.012 | 0.228 | 0.001 | 134 | 1.47 |
| 4.2 | 0.003 | 0.143 | 0.002 | 0.005 | 0.003 | 0.011 | 0.014 | 0.157 | 0.001 | 123 | 1.37 |
| 4.4 | 0.007 | 0.257 | 0.006 | 0.011 | 0.005 | 0.015 | 0.032 | 0.170 | 0.001 | 139 | 1.59 |
| 4.6 | 0.008 | 0.288 | 0.010 | 0.012 | 0.005 | 0.022 | 0.031 | 0.257 | 0.002 | 170 | 1.91 |
| 4.8 | 0.006 | 0.210 | 0.008 | 0.006 | 0.004 | 0.026 | 0.014 | 0.374 | 0.002 | 194 | 2.08 |
| 5.0 | 0.006 | 0.202 | 0.006 | 0.006 | 0.005 | 0.027 | 0.013 | 0.388 | 0.002 | 202 | 2.11 |
| 5.2 | 0.007 | 0.213 | 0.005 | 0.007 | 0.005 | 0.026 | 0.014 | 0.369 | 0.002 | 196 | 2 |
| 5.4 | 0.006 | 0.178 | 0.004 | 0.007 | 0.004 | 0.023 | 0.009 | 0.344 | 0.001 | 178 | 1.73 |
| 5.6 | 0.005 | 0.134 | 0.002 | 0.006 | 0.003 | 0.014 | 0.006 | 0.298 | 0.001 | 157 | 1.36 |
| 5.8 | 0.003 | 0.108 | 0.001 | 0.004 | 0.002 | 0.007 | 0.004 | 0.264 | 0.001 | 151 | 1.1 |
| 6.0 | 0.002 | 0.149 | 0.002 | 0.004 | 0.002 | 0.005 | 0.006 | 0.388 | 0.001 | 164 | 1.05 |
| 6.2 | 0.002 | 0.167 | 0.003 | 0.005 | 0.002 | 0.006 | 0.010 | 0.412 | 0.000 | 168 | 1.09 |
| 6.4 | 0.002 | 0.145 | 0.006 | 0.005 | 0.001 | 0.009 | 0.009 | 0.321 | 0.000 | 146 | 1.09 |
| 6.6 | 0.002 | 0.101 | 0.006 | 0.003 | 0.001 | 0.013 | 0.005 | 0.198 | 0.000 | 105 | 0.953 |
| 6.8 | 0.001 | 0.056 | 0.003 | 0.002 | 0.001 | 0.012 | 0.002 | 0.095 | 0.000 | 62.6 | 0.697 |
| 7.0 | 0.000 | 0.024 | 0.001 | 0.001 | 0.000 | 0.006 | 0.000 | 0.037 | 0.000 | 30.3 | 0.398 |
| 7.2 | 0.000 | 0.005 | 0.000 | 0.000 | 0.000 | 0.001 | 0.000 | 0.007 | 0.000 | 11.2 | 0.164 |
| 7.4 | 0.000 | 0.000 | 0.000 | 0.000 | 0.000 | 0.000 | 0.000 | 0.000 | 0.000 | 2.85 | 0.0444 |
| 17.4 | 0.011 | 0.000 | 0.000 | 0.000 | 0.000 | 0.000 | 0.000 | 0.000 | 0.000 | 95.9 | 1.84 |
| 17.6 | 0.179 | 0.000 | 0.000 | 0.004 | 0.001 | 0.000 | 0.004 | 0.007 | 0.001 | 272 | 5.24 |
| 17.8 | 0.567 | 0.001 | 0.002 | 0.012 | 0.004 | 0.001 | 0.015 | 0.022 | 0.004 | 444 | 8.58 |
| 18.0 | 0.454 | 0.001 | 0.002 | 0.008 | 0.003 | 0.003 | 0.014 | 0.014 | 0.003 | 454 | 8.81 |
| 18.2 | 0.207 | 0.001 | 0.001 | 0.004 | 0.001 | 0.005 | 0.008 | 0.004 | 0.001 | 388 | 7.59 |
| 18.4 | 0.287 | 0.001 | 0.001 | 0.007 | 0.002 | 0.006 | 0.008 | 0.008 | 0.002 | 448 | 8.77 |
| 18.6 | 0.668 | 0.002 | 0.002 | 0.017 | 0.004 | 0.008 | 0.017 | 0.024 | 0.004 | 573 | 11.2 |
| 18.8 | 0.564 | 0.002 | 0.002 | 0.013 | 0.003 | 0.010 | 0.015 | 0.017 | 0.004 | 544 | 10.7 |
| 19.0 | 0.259 | 0.001 | 0.001 | 0.006 | 0.001 | 0.010 | 0.007 | 0.004 | 0.001 | 370 | 7.37 |
| 19.2 | 0.141 | 0.001 | 0.001 | 0.004 | 0.001 | 0.008 | 0.004 | 0.001 | 0.001 | 214 | 4.34 |
| 19.4 | 0.097 | 0.001 | 0.001 | 0.004 | 0.000 | 0.007 | 0.002 | 0.000 | 0.000 | 129 | 2.67 |
| 19.6 | 0.068 | 0.000 | 0.001 | 0.003 | 0.000 | 0.006 | 0.001 | 0.000 | 0.000 | 81.3 | 1.71 |
| 19.8 | 0.032 | 0.000 | 0.000 | 0.001 | 0.000 | 0.003 | 0.000 | 0.000 | 0.000 | 44.6 | 0.948 |
| 20.0 | 0.007 | 0.000 | 0.000 | 0.000 | 0.000 | 0.001 | 0.000 | 0.000 | 0.000 | 18.1 | 0.388 |
| 22.4 | 0.000 | 0.000 | 0.000 | 0.011 | 0.000 | 0.000 | 0.000 | 0.000 | 0.000 | 106 | 0.697 |
| 22.6 | 0.001 | 0.000 | 0.000 | 0.360 | 0.000 | 0.000 | 0.000 | 0.000 | 0.000 | 390 | 2.57 |
| 22.8 | 0.007 | 0.001 | 0.000 | 2.349 | 0.000 | 0.000 | 0.000 | 0.000 | 0.000 | 802 | 5.31 |
| 23.0 | 0.017 | 0.001 | 0.000 | 3.320 | 0.000 | 0.000 | 0.000 | 0.000 | 0.000 | 933 | 6.2 |
| 23.2 | 0.009 | 0.000 | 0.000 | 1.198 | 0.000 | 0.000 | 0.000 | 0.000 | 0.000 | 617 | 4.12 |
| 23.4 | 0.001 | 0.000 | 0.000 | 0.113 | 0.000 | 0.000 | 0.000 | 0.000 | 0.000 | 234 | 1.57 |
| 23.6 | 0.000 | 0.000 | 0.000 | 0.002 | 0.000 | 0.000 | 0.000 | 0.000 | 0.000 | 50.8 | 0.341 |

The peaks at 1.5 keV are below. A peak's place in LAK is the energy that has the same share of the electrons above it.

| Phase | Binding energy (eV) | In LAK (eV) | Height (b/eV per atom) | Made of |
| --- | --- | --- | --- | --- |
| NaFeO2 | 0.6 ± <0.1 | 0.6 | 93.8 | Fe d 72%, O p 20% |
| NaFeO2 | 3.3 ± 0.1 | 3.2 | 177 | Fe d 58%, O p 21%, Fe p 10% |
| NaFeO2 | 5.0 ± <0.1 | 5.0 | 202 | Fe d 71%, Fe s 11% |
| NaFeO2 | 6.1 ± <0.1 | 6.1 | 169 | Fe d 84% |
| NaFeO2 | 17.9 ± 0.4 | 18.3 | 471 | O s 96% |
| NaFeO2 | 18.7 ± 0.4 | 19.1 | 584 | O s 95% |
| NaFeO2 | 23.0 ± 0.1 | 23.1 | 933 | Na p 99% |

### Cu, a competing phase

In r²SCAN, on a 18×18×18 mesh, the Fermi level is at 5.5950 eV. The settings and the last cycles are below, and then, as a sample of VASP's projections, those of the highest filled band at the first k-point. The atoms are 1 Cu, in that order.

```
ENCUT = 500
ISMEAR = 0
SIGMA = 0.1
METAGGA = R2SCAN
LORBIT = 1
RWIGS = 1.32

       N       E                     dE             d eps       ncg     rms          rms(c)
DAV:   6    -0.108627032731E+02   -0.37436E-05   -0.41282E-05  6180   0.740E-02    0.270E-03
DAV:   7    -0.108627035089E+02   -0.23582E-06   -0.49314E-07  4000   0.890E-03
   1 F= -.10862704E+02 E0= -.10861914E+02  d E =-.157971E-02

band     6 # energy    3.25963702 # occ.  2.00000000
ion      s     py     pz     px    dxy    dyz    dz2    dxz  x2-y2  fy3x2   fxyz   fyz2    fz3   fxz2   fzx2    fx3    tot
    1  0.000  0.000  0.000  0.000  0.000  0.000  0.000  0.000  0.985  0.000  0.000  0.000  0.000  0.000  0.000  0.000  0.985
```

In LAK, on a 18×18×18 mesh, the Fermi level is at 6.0585 eV. The settings and the last cycles are below, and then, as a sample of VASP's projections, those of the highest filled band at the first k-point. The atoms are 1 Cu, in that order.

```
ENCUT = 500
ISMEAR = 0
SIGMA = 0.1
METAGGA = LAK
LORBIT = 1
RWIGS = 1.32

       N       E                     dE             d eps       ncg     rms          rms(c)
DAV:   9     0.114092402642E+02    0.53874E-05   -0.49667E-07  2905   0.930E-03    0.500E-04
DAV:  10     0.114092402618E+02   -0.23604E-08   -0.73793E-08  2775   0.429E-03
   1 F= 0.11409240E+02 E0= 0.11410015E+02  d E =-.154928E-02

band     6 # energy    3.70231202 # occ.  2.00000000
ion      s     py     pz     px    dxy    dyz    dz2    dxz  x2-y2  fy3x2   fxyz   fyz2    fz3   fxz2   fzx2    fx3    tot
    1  0.000  0.000  0.000  0.000  0.000  0.000  0.000  0.000  0.985  0.000  0.000  0.000  0.000  0.000  0.000  0.000  0.985
```

The filled states of r²SCAN, per eV and atom, summed from VASP's projections with a Gaussian of standard deviation 0.15 eV, and the two spectra in barns per eV and atom, are below. Rows with next to no filled states are left out.

| Binding energy (eV) | Cu s | Cu p | Cu d | Cu f | At 1.5 keV | At 6 keV |
| --- | --- | --- | --- | --- | --- | --- |
| -0.4 | 0.000 | 0.001 | 0.001 | 0.000 | 14.9 | 0.205 |
| -0.2 | 0.004 | 0.009 | 0.019 | 0.000 | 53.5 | 0.726 |
| 0.0 | 0.019 | 0.040 | 0.103 | 0.001 | 119 | 1.59 |
| 0.2 | 0.035 | 0.060 | 0.192 | 0.001 | 174 | 2.3 |
| 0.4 | 0.028 | 0.058 | 0.166 | 0.001 | 192 | 2.47 |
| 0.6 | 0.023 | 0.054 | 0.149 | 0.001 | 202 | 2.44 |
| 0.8 | 0.028 | 0.053 | 0.235 | 0.001 | 232 | 2.53 |
| 1.0 | 0.028 | 0.042 | 0.274 | 0.001 | 286 | 2.67 |
| 1.2 | 0.020 | 0.033 | 0.255 | 0.001 | 485 | 3.4 |
| 1.4 | 0.022 | 0.032 | 0.834 | 0.001 | 1050 | 5.81 |
| 1.6 | 0.017 | 0.025 | 2.567 | 0.003 | 1880 | 9.46 |
| 1.8 | 0.011 | 0.024 | 3.670 | 0.006 | 2470 | 12 |
| 2.0 | 0.011 | 0.031 | 3.140 | 0.008 | 2570 | 12.4 |
| 2.2 | 0.012 | 0.042 | 2.909 | 0.010 | 2460 | 12.1 |
| 2.4 | 0.012 | 0.052 | 2.998 | 0.011 | 2360 | 11.8 |
| 2.6 | 0.013 | 0.068 | 2.666 | 0.010 | 2280 | 11.6 |
| 2.8 | 0.016 | 0.078 | 2.562 | 0.010 | 2300 | 12 |
| 3.0 | 0.021 | 0.100 | 3.102 | 0.010 | 2450 | 13 |
| 3.2 | 0.028 | 0.132 | 3.177 | 0.011 | 2480 | 13.4 |
| 3.4 | 0.025 | 0.140 | 2.745 | 0.012 | 2290 | 12.6 |
| 3.6 | 0.017 | 0.129 | 2.333 | 0.011 | 1980 | 10.9 |
| 3.8 | 0.009 | 0.106 | 1.917 | 0.009 | 1690 | 9.26 |
| 4.0 | 0.007 | 0.093 | 1.678 | 0.007 | 1510 | 8.35 |
| 4.2 | 0.016 | 0.096 | 1.689 | 0.006 | 1440 | 8.39 |
| 4.4 | 0.041 | 0.093 | 1.731 | 0.005 | 1390 | 8.86 |
| 4.6 | 0.071 | 0.080 | 1.500 | 0.004 | 1240 | 9.09 |
| 4.8 | 0.098 | 0.070 | 1.057 | 0.003 | 1020 | 9.02 |
| 5.0 | 0.129 | 0.076 | 0.810 | 0.002 | 817 | 8.85 |
| 5.2 | 0.136 | 0.065 | 0.638 | 0.001 | 645 | 8.42 |
| 5.4 | 0.132 | 0.059 | 0.406 | 0.001 | 483 | 7.65 |
| 5.6 | 0.133 | 0.062 | 0.232 | 0.001 | 340 | 6.62 |
| 5.8 | 0.101 | 0.048 | 0.120 | 0.000 | 231 | 5.45 |
| 6.0 | 0.082 | 0.037 | 0.067 | 0.000 | 167 | 4.63 |
| 6.2 | 0.093 | 0.040 | 0.054 | 0.000 | 139 | 4.39 |
| 6.4 | 0.098 | 0.040 | 0.041 | 0.000 | 122 | 4.18 |
| 6.6 | 0.076 | 0.029 | 0.026 | 0.000 | 103 | 3.72 |
| 6.8 | 0.064 | 0.022 | 0.017 | 0.000 | 88.8 | 3.41 |
| 7.0 | 0.082 | 0.027 | 0.016 | 0.000 | 85.2 | 3.43 |
| 7.2 | 0.079 | 0.024 | 0.012 | 0.000 | 80.6 | 3.36 |
| 7.4 | 0.068 | 0.019 | 0.008 | 0.000 | 70.8 | 3.04 |
| 7.6 | 0.055 | 0.014 | 0.005 | 0.000 | 63.2 | 2.8 |
| 7.8 | 0.067 | 0.015 | 0.005 | 0.000 | 61.4 | 2.79 |
| 8.0 | 0.071 | 0.015 | 0.004 | 0.000 | 58.7 | 2.72 |
| 8.2 | 0.051 | 0.010 | 0.002 | 0.000 | 51.8 | 2.45 |
| 8.4 | 0.050 | 0.008 | 0.001 | 0.000 | 47.2 | 2.28 |
| 8.6 | 0.059 | 0.008 | 0.001 | 0.000 | 45.2 | 2.21 |
| 8.8 | 0.047 | 0.006 | 0.001 | 0.000 | 40.8 | 2.03 |
| 9.0 | 0.040 | 0.004 | 0.000 | 0.000 | 36 | 1.81 |
| 9.2 | 0.044 | 0.004 | 0.000 | 0.000 | 32.2 | 1.64 |
| 9.4 | 0.033 | 0.002 | 0.000 | 0.000 | 27.5 | 1.42 |
| 9.6 | 0.029 | 0.001 | 0.000 | 0.000 | 21.8 | 1.14 |
| 9.8 | 0.021 | 0.001 | 0.000 | 0.000 | 15.2 | 0.799 |
| 10.0 | 0.009 | 0.000 | 0.000 | 0.000 | 8.38 | 0.443 |

The peaks at 1.5 keV are below. A peak's place in LAK is the energy that has the same share of the electrons above it.

| Phase | Binding energy (eV) | In LAK (eV) | Height (b/eV per atom) | Made of |
| --- | --- | --- | --- | --- |
| Cu | 1.9 ± <0.1 | 1.9 | 2570 | Cu d 99% |
| Cu | 3.1 ± <0.1 | 3.1 | 2490 | Cu d 96% |

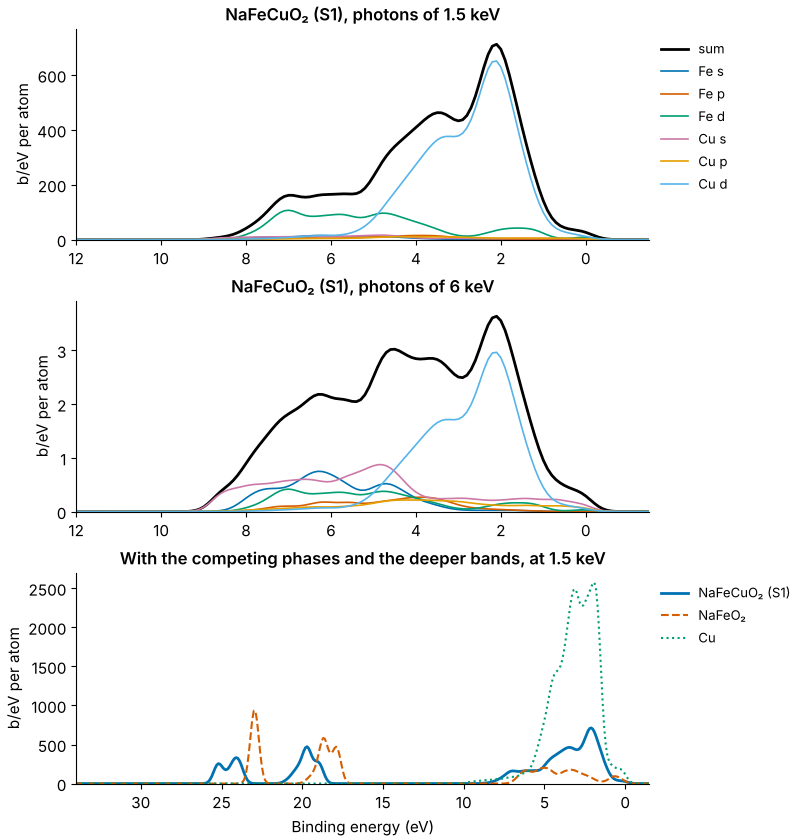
The valence photoemission of NaFeCuO2 (S1) in r²SCAN without spin–orbit coupling, by orbital at two photon energies, and beside its competing phases. Each crystal's energies are counted from its own valence top, or Fermi level if it has no gap, and lines are drawn 0.6 eV wide. The first two panels are scaled to the upper band, so a deeper peak may run off them.

Each is the whole time from the start to the converged result. Like runs can differ several times over from one machine to another.

```
```

## Surface energies, cleavage and equilibrium shape of NaFeCuO₂, polymorph S1

### Set-up

The slabs are cut from polymorph S1, in its state S107, as DFT relaxed it. Some spins start up and the others down, as in the crystal's lowest order. No other order or filling of the orbitals was tried in the slabs. U is 2.7 eV on Fe, as calculated for this crystal. The crystal's cell and atoms were relaxed without U, and are kept. Miller indices refer to the conventional P1 cell with a = 3.006, b = 15.359 and c = 15.698 Å, α = 104.0°, β = 90.0° and γ = 95.6°.

A face's energy γ is what it costs to make a unit of its area, found from a slab with two faces: γ = (E_slab − N e_crystal)/2A, where the slab has N atoms and A is the area of one side. It sets which faces a crystal shows, where it cleaves, and how much small particles or thin films pay for their surface.

The many faces and cuts are ranked first in PET-OMat, an open machine-learned potential trained on PBE and PBE+U, with the D3 dispersion correction added. D3 alone treats Fe as Cu. The faces tried are the lattice's densest planes and those whose planes of atoms lie furthest apart. Each is cut between every two planes of atoms, through a plane whose atoms can be shared between the two sides, and along the path that breaks the weakest bonds, which needn't be flat. Every slab has the crystal's own composition. The lowest cuts are relaxed with their middle held, first in their own symmetry and then after a random shake of 0.1 Å.

### The ranking in PET-OMat

| Face | Spacing of lattice planes (Å) | Widest empty space between planes of atoms (Å) | Faces of its kind, with their opposites |
| --- | --- | --- | --- |
| (001) | 15.23 | 0.75 | 2 |
| (010) | 14.83 | 1.85 | 2 |
| (0 1 −1) | 12.21 | 1.07 | 2 |
| (011) | 9.53 | 1.05 | 2 |
| (0 1 −2) | 7.56 | 0.50 | 2 |
| (0 2 −1) | 7.41 | 0.36 | 2 |
| (012) | 6.19 | 0.39 | 2 |
| (021) | 6.11 | 0.46 | 2 |
| (0 1 −3) | 5.21 | 0.40 | 2 |
| (0 3 −1) | 5.08 | 0.32 | 2 |
| (2 −1 0) | 1.50 | 1.48 | 2 |

(2 −1 0) gave no usable slab, being too large or rejected as below.

For the cuts that were relaxed the program returned the following, with energies in J/m². Each relaxation has at most 90 steps, and a shake is kept only if it gains over 0.02 J/m² and 4%. A result is rejected if an atom moves over 3 Å, atoms come too close, the slab swells by 2.4 Å or its surface energy falls below −0.03 J/m², which may also drop a real reconstruction. Broken bonds are counted for one surface cell, whose area is given. A bond's cutoff is put in the widest gap among that pair's distances in the crystal, between 1.15 and 1.4 times the shortest, which gives 3.17 Å for Cu–Cu, 2.41 Å for Cu–O, 2.56 Å for Fe–O and 2.83 Å for Na–O.

| Face | Atoms | Area (Å²) | Like sides | Broken bonds | Largest move (Å) | As cut | Relaxed | Shaken |
| --- | --- | --- | --- | --- | --- | --- | --- | --- |
| (0 1 −1) | 60 | 57.3 | no | 4 Na–O, 4 Fe–O | 0.38 | 0.837 | 0.705 | 0.705 |
| (0 1 −1) | 60 | 57.3 | no | 3 Na–O, 4 Fe–O, 1 Cu–O | 0.40 | 0.895 | 0.759 | 0.759 |
| (0 1 −1) | 120 | 114.6 | no | 11 Na–O, 8 Fe–O | 1.52 | 0.901 | 0.762 | 0.762 |
| (0 1 −1) | 120 | 114.6 | no | 14 Na–O, 8 Fe–O | 0.44 | 0.925 | 0.786 | 0.786 |
| (010) | 60 | 47.2 | no | 2 Cu–O | 1.44 | 1.019 | 0.860 | 0.860 |
| (010) | 120 | 94.4 | no | 7 Cu–Cu, 2 Cu–O | 1.45 | 1.086 | 0.988 | 0.988 |
| (010) | 120 | 94.4 | no | 10 Cu–Cu, 2 Cu–O | 1.47 | 1.178 | 0.994 | 0.985 |
| (0 1 −1) | 60 | 57.3 | no | 4 Na–O, 4 Fe–O | 0.40 | 1.192 | 1.019 | 1.019 |
| (0 1 −2) | 120 | 92.5 | no | 5 Na–O, 8 Fe–O, 3 Cu–O | 0.65 | 1.240 | 1.039 | 1.039 |
| (0 1 −2) | 120 | 92.5 | no | 8 Fe–O, 10 Na–O | 0.63 | 1.235 | 1.040 | 1.040 |
| (0 2 −1) | 120 | 94.4 | no | 5 Cu–O, 4 Fe–O, 2 Na–O | 1.94 | 1.266 | 1.046 | 1.046 |
| (0 3 −1) | 120 | 137.8 | no | 7 Cu–O, 4 Fe–O, 2 Na–O | 1.89 | 1.217 | 1.099 | 1.099 |
| (010) | 60 | 47.2 | no | 7 Cu–Cu | 0.14 | 1.152 | 1.128 | 1.128 |
| (0 2 −1) | 120 | 94.4 | no | 7 Fe–O, 2 Cu–O, 11 Na–O | 2.18 | 1.603 | 1.152 | 1.152 |
| (0 1 −2) | 120 | 92.5 | no | 8 Na–O, 6 Cu–Cu, 8 Fe–O | 0.54 | 1.398 | 1.161 | 1.161 |
| (001) | 60 | 46.0 | no | 6 Na–O, 4 Fe–O | 0.87 | 1.491 | 1.163 | 1.163 |
| (001) | 60 | 46.0 | no | 2 Na–O, 4 Fe–O, 2 Cu–O | 0.45 | 1.456 | 1.265 | 1.265 |
| (0 1 −2) | 120 | 92.5 | no | 8 Fe–O, 10 Na–O | 0.64 | 1.456 | 1.277 | 1.277 |
| (001) | 60 | 46.0 | no | 6 Na–O, 6 Fe–O | 2.08 | 1.765 | 1.345 | 1.346 |
| (0 1 −3) | 120 | 134.4 | no | 14 Na–O, 7 Cu–Cu, 1 Cu–O, 12 Fe–O | 0.47 | 1.657 | 1.372 | 1.372 |
| (011) | 60 | 73.4 | no | 8 Fe–O, 2 Cu–O, 4 Na–O | 0.86 | 1.730 | 1.392 | 1.392 |
| (0 3 −1) | 120 | 137.8 | no | 17 Na–O, 9 Cu–Cu, 3 Cu–O, 10 Fe–O | 2.22 | 2.040 | 1.399 | 1.399 |
| (0 1 −3) | 120 | 134.4 | no | 15 Na–O, 7 Cu–Cu, 1 Cu–O, 12 Fe–O | 0.90 | 1.781 | 1.447 | 1.447 |
| (011) | 120 | 146.9 | no | 15 Fe–O, 5 Cu–O, 8 Na–O | 0.93 | 1.760 | 1.468 | 1.466 |
| (011) | 120 | 146.9 | no | 5 Cu–O, 15 Fe–O, 8 Na–O | 0.73 | 1.770 | 1.481 | 1.481 |
| (011) | 120 | 146.9 | no | 15 Fe–O, 5 Cu–O, 8 Na–O | 0.91 | 1.810 | 1.503 | 1.503 |
| (021) | 120 | 114.6 | no | 5 Cu–Cu, 4 Cu–O, 8 Fe–O, 12 Na–O | 0.78 | 1.962 | 1.535 | 1.535 |
| (001) | 120 | 91.9 | no | 11 Na–O, 12 Fe–O | 2.95 | 2.252 | 1.569 | 1.569 |
| (021) | 120 | 114.6 | no | 8 Fe–O, 4 Cu–O, 10 Na–O, 9 Cu–Cu | 1.15 | 2.005 | 1.571 | 1.571 |
| (001) | 60 | 46.0 | no | 7 Na–O, 5 Fe–O | 1.66 | 2.232 | 1.598 | 1.598 |
| (012) | 120 | 113.1 | no | 12 Fe–O, 9 Cu–Cu, 1 Cu–O, 12 Na–O | 2.65 | 2.298 | 1.744 (cut to 40 steps, as more were rejected) | rejected |
| (012) | 120 | 113.1 | no | 9 Cu–Cu, 1 Cu–O, 12 Na–O, 12 Fe–O | 2.70 | 2.304 | 1.794 (cut to 40 steps, as more were rejected) | rejected |

A face's best cut is its lowest, though a tie within 5% goes to one with like sides, and then to the one with fewest atoms.

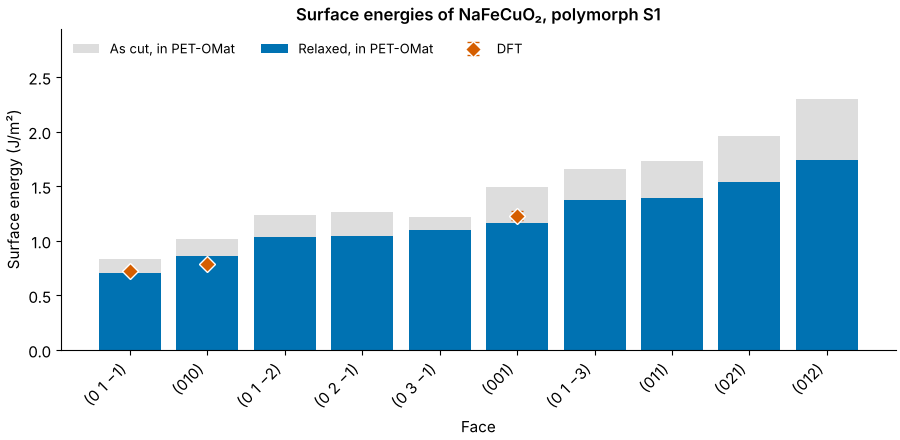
The energy of each face's best cut, before and after relaxing in PET-OMat, and in DFT for the faces that were run there, with their numerical errors where those are larger than the markers.

### Slabs in DFT

The faces (0 1 −1), (010) and (001) are calculated in r²SCAN+rVV10+U, in VASP with a 600 eV cutoff. As it is calculated here the crystal is a metal, so its levels are smeared by a Gaussian of 0.1 eV, and the energies used are energy(sigma->0). Each run starts from PET-OMat's slab. After each DFT point, the next geometry is the least of PET-OMat's energy with its slope corrected to DFT's forces, within 0.2 Å.

#### The (0 1 −1) face

The slab has 60 atoms in 1 repeat of the crystal, and as cut is 11.4 Å thick between its outermost atoms, with 14.8 Å of vacuum. Its surface cell is 3.006 by 19.122 Å at 85.5°, with an area of 57.30 Å², and its k-mesh is 11×2×1. The cut breaks 4 Na–O bonds and 4 Fe–O bonds in each surface cell. For speed the projectors are applied in real space, here and in the crystal's run. Its two sides differ, so a dipole correction is applied, and the energy is the mean of the two. The 24 atoms nearest the middle are held.

The crystal itself is calculated first, in a cell with the same surface vectors and a 11×2×3 mesh, so that errors of the mesh cancel. VASP printed:

```
  FREE ENERGIE OF THE ION-ELECTRON SYSTEM (eV)
  ---------------------------------------------------
  free  energy   TOTEN  =      -550.27660055 eV

  energy  without entropy=     -550.22379159  energy(sigma->0) =     -550.25019607

 POSITION                                       TOTAL-FORCE (eV/Angst)
 -----------------------------------------------------------------------------------
      1.54259      6.41186      1.19360        -0.000547     -0.020237      0.028136
      3.04634     11.65217      2.58306         0.002562     -0.024145      0.017842
      1.54214     12.67558      0.53685         0.013494     -0.333595      0.268879
      3.04491      5.30205      3.30142        -0.002514      0.201799     -0.175163
      3.04576      8.12509      3.15820        -0.002736     -0.047277      0.004620
      1.55999     -0.90928     10.70300        -0.002711      0.111168     -0.157784
      0.05551      0.36826      8.67690         0.005770     -0.291620      0.304991
      1.54333      7.09836      5.25580        -0.000477      0.165331     -0.193627
      1.55895     -4.38510     11.37211        -0.001631     -0.005928      0.048205
      1.54357      9.91432      0.57922         0.001384     -0.031044     -0.056744
      1.56037      1.83012     10.77988        -0.003839     -0.422934      0.241530
      1.54182      3.59762      1.25885        -0.001626      0.211926     -0.180553
      3.04714     11.60187      7.17957        -0.001192     -0.009878      0.002025
      0.05724     -2.39806      8.57551        -0.009087     -0.078188     -0.221255
      1.55717     -1.10714      6.48380         0.004257     -0.276196      0.167274
      1.54469     10.38993      9.18157        -0.002111      0.381858     -0.285906
      0.05669     -5.90257      9.27062        -0.001595     -0.001347      0.024349
      1.54459     13.44953      4.54067        -0.002478      0.110015      0.067598
      3.04799     14.41519      2.45733        -0.003217     -0.307103      0.440060
      1.55992     -7.14727     11.31460        -0.000522      0.353786     -0.179862
      1.54322      9.90480      5.12366        -0.002042     -0.031902     -0.004510
      1.56012     -3.90438      6.48018        -0.011039      0.119950     -0.217719
      0.05515     -2.79159      4.29424        -0.001507     -0.256585      0.494296
      3.04534      8.82839      7.15580        -0.001286      0.135309     -0.165821
      0.05628     -2.64219     11.01890         0.000396     -0.004130     -0.001584
      1.53978      3.62816      3.59075        -0.006045     -0.148786      0.117605
      0.05254      0.67379      6.41870        -0.004620      0.178778     -0.089852
      3.04557      8.16966      0.85432         0.003421      0.005048      0.007568
      3.04791      5.47453      5.59120         0.004603     -0.139105      0.155270
      1.54275      9.89456      2.85989         0.006451      0.015229     -0.005004
      1.54038      7.26516      7.62597         0.004789     -0.112364      0.104318
      3.04691     11.66750      4.86920         0.007441     -0.009869      0.005438
      1.55446     -1.04685      4.17455         0.017918      0.135366     -0.152947
      1.54456     13.36111      6.86732        -0.000092     -0.029748      0.004608
      1.56057     -4.15273      8.92454        -0.000459      0.016651      0.020254
      3.04100      1.87135      1.41820         0.005348     -0.152308      0.082833
      3.04566      5.02825      1.20916        -0.001902     -0.084431      0.055632
      3.04700     11.31855      0.56690        -0.006520      0.231096     -0.070433
      1.54243      6.74915      3.21149        -0.000312     -0.064957      0.088677
      1.55906     -1.01594      8.63484         0.001608      0.130324     -0.020594
      3.04562      8.51965      5.17021         0.001210     -0.063785      0.091046
      0.05809      0.46652     10.76532        -0.008804      0.270341     -0.033185
      1.54333     10.18807      7.16629        -0.001095     -0.085847      0.111767
      0.05507     -2.53154      6.53615         0.006871      0.050966      0.101627
      3.04702     11.76361      9.21787         0.004972     -0.202950      0.114699
      1.54480     13.04245      2.52903        -0.002828      0.154497     -0.204957
      0.05647     -5.76016     11.32406        -0.002433     -0.146282      0.076447
      3.04733     14.83675      4.46421        -0.000138     -0.065622     -0.300161
      0.05766      4.89934     11.50099        -0.010105      0.077397     -0.099077
      1.55860      3.69480      7.33664        -0.000984      0.031445      0.041225
      0.05657      2.29525      8.55610        -0.002690      0.228749     -0.138272
      0.05585      4.94348      8.76834        -0.002814     -0.033249     -0.034540
      1.55912      3.57843     10.03079         0.001127      0.199681     -0.174765
      1.55568      8.77143     10.17732         0.003063     -0.154560      0.128216
      1.55984      6.25373     10.22602        -0.000683     -0.008357     -0.054102
      0.05336     10.01994     11.64810         0.002535     -0.225291      0.089734
      0.05473      7.54516     11.67387        -0.001170      0.063829      0.022442
      3.04573     15.37934      0.79243         0.001757      0.166404     -0.136369
      3.04436     17.98517      0.93728         0.001955     -0.016598      0.033448
      1.54132     16.61274      2.30205         0.002919      0.139277     -0.207875
 -----------------------------------------------------------------------------------
    total drift:                                0.037278      0.041740     -0.016184
```

Its 60 atoms have −550.2502 eV, or −9.17084 eV each, and its largest force is 0.557 eV/Å. Those leftover forces are taken off the slab's, and the work that they do is added back to its energy, so that only the face moves the atoms.

The slab's point 1:

```
       N       E                     dE             d eps       ncg     rms          rms(c)
DAV:   1    -0.545667417928E+03   -0.54567E+03   -0.15246E+01 31680   0.482E+01    0.945E+00
DAV:   2    -0.545212464686E+03    0.45495E+00   -0.46946E+00 31710   0.364E+01    0.680E+00
DAV:   3    -0.545043612118E+03    0.16885E+00   -0.12880E+00 32685   0.141E+01    0.465E+00
DAV:   4    -0.544954449393E+03    0.89163E-01   -0.46892E-01 32325   0.834E+00    0.405E+00
DAV:   5    -0.544933568467E+03    0.20881E-01   -0.26206E-01 30375   0.790E+00    0.349E+00
DAV:   6    -0.544917584039E+03    0.15984E-01   -0.21154E-01 31215   0.490E+00    0.236E+00
DAV:   7    -0.544920853187E+03   -0.32691E-02   -0.14656E-01 32580   0.428E+00    0.142E+00
DAV:   8    -0.544923351464E+03   -0.24983E-02   -0.58140E-02 31410   0.351E+00    0.945E-01
DAV:   9    -0.544925325894E+03   -0.19744E-02   -0.29069E-02 32520   0.257E+00    0.544E-01
DAV:  10    -0.544926977788E+03   -0.16519E-02   -0.13140E-02 29835   0.150E+00    0.407E-01
DAV:  11    -0.544929894760E+03   -0.29170E-02   -0.10016E-02 31815   0.794E-01    0.264E-01
DAV:  12    -0.544933503006E+03   -0.36082E-02   -0.80443E-03 32295   0.472E-01    0.183E-01
DAV:  13    -0.544937633978E+03   -0.41310E-02   -0.71933E-03 30480   0.378E-01    0.135E-01
DAV:  14    -0.544941181019E+03   -0.35470E-02   -0.61545E-03 30375   0.317E-01    0.923E-02
DAV:  15    -0.544943305702E+03   -0.21247E-02   -0.36367E-03 30600   0.267E-01    0.655E-02
DAV:  16    -0.544944473621E+03   -0.11679E-02   -0.17936E-03 27165   0.124E-01    0.512E-02
DAV:  17    -0.544945209490E+03   -0.73587E-03   -0.99941E-04 25275   0.116E-01    0.420E-02
DAV:  18    -0.544945701980E+03   -0.49249E-03   -0.76456E-04 24705   0.149E-01    0.324E-02
DAV:  19    -0.544945861980E+03   -0.16000E-03   -0.59060E-04 25320   0.139E-01    0.253E-02
DAV:  20    -0.544945928510E+03   -0.66530E-04   -0.45172E-04 22785   0.125E-01    0.231E-02
DAV:  21    -0.544945795452E+03    0.13306E-03   -0.15193E-04 19890   0.756E-02    0.185E-02
DAV:  22    -0.544945710434E+03    0.85019E-04   -0.12092E-04 16950   0.799E-02    0.159E-02
DAV:  23    -0.544945737834E+03   -0.27400E-04   -0.15625E-04 20790   0.967E-02    0.140E-02
DAV:  24    -0.544945734297E+03    0.35366E-05   -0.12808E-04 17925   0.768E-02
   1 F= -.54494573E+03 E0= -.54492698E+03  d E =-.375137E-01  mag=    20.0509

  FREE ENERGIE OF THE ION-ELECTRON SYSTEM (eV)
  ---------------------------------------------------
  free  energy   TOTEN  =      -544.94573430 eV

  energy  without entropy=     -544.90822065  energy(sigma->0) =     -544.92697747

 dipolmoment           0.000000      0.000000     -0.092935 electrons x Angstroem

 POSITION                                       TOTAL-FORCE (eV/Angst)
 -----------------------------------------------------------------------------------
      3.04670     15.09827      7.51428        -0.004203      0.252366      0.093432
      3.04571     17.80575      7.56690         0.000523     -0.212672      0.155676
      3.04007      8.91037      7.84514         0.005938      0.331369      0.067415
      3.04526     11.57005      8.10468        -0.004140      0.082195      0.152879
      1.54584     16.61781      9.67682        -0.011046      0.025329     -0.284119
      0.05593      0.35929      9.65480         0.005752     -0.611061      0.305399
      1.54270     10.35707     10.12843        -0.001661      0.362293     -0.314980
      1.54392     13.11849     10.26031        -0.001240     -0.036789      0.003537
      3.04813     18.15455     11.69430        -0.000825      0.222685     -0.142574
      1.56037      1.83012     11.77118        -0.001505     -0.401006      0.125385
      3.04807     11.91657     12.30590        -0.003937      0.274815     -0.283318
      3.04709     14.67873     12.36341         0.001457     -0.128152     -0.065471
      3.06052      3.47778     13.73888         0.010622     -0.554792      0.435171
      0.05608      0.71652     13.78125         0.002918     -0.016301     -0.032102
      1.54324     16.27789     14.39563        -0.000606     -0.079721      0.228095
      1.54248     13.46365     14.46088        -0.002294      0.199493     -0.124247
      1.55899      5.13815     15.59732        -0.000954     -0.152939      0.352889
      1.55827      2.42210     15.83083         0.004334     -0.058643     -0.044059
      3.04587     18.01395     16.37135         0.002953      0.055089      0.139162
      3.04467     15.20086     16.54936        -0.001438      0.077241      0.041575
      3.06087      7.01958     17.42582        -0.006037     -0.147604      0.558506
      3.06274      4.28535     17.79029        -0.005209      0.209381      0.099909
      0.05651      0.65834     18.46310        -0.003228     -0.164707     -0.017566
      1.54312     17.03951     18.51658         0.003959      0.095373      0.013022
      0.05272      0.41838      7.34326         0.011720      0.052641      0.011209
      1.54313     13.29559      7.57827         0.002479     -0.092629      0.078838
      1.53516      7.25810      8.23673         0.001776     -0.097524     -0.032403
      3.04870     14.83917      9.90899         0.000360     -0.074209      0.073236
      1.54443     16.42165     12.01021        -0.007095     -0.082061      0.083167
      3.04622     18.03569     14.05635        -0.001622     -0.025619      0.063411
      3.04166     11.73738     14.62023         0.006970     -0.175061      0.020139
      3.06122      0.71335     16.09943        -0.000868      0.023556      0.026840
      1.53852     13.52604     16.75186         0.008465     -0.084207      0.078123
      1.55473      8.70308     17.63496        -0.002910      0.096838     -0.216674
      1.55917      2.50260     18.33236         0.007476     -0.020942     -0.124041
      3.04719     15.47332     18.90562        -0.005080     -0.032723      0.089219
      1.54258     16.36189      7.68442         0.018890     -0.065109      0.111525
      1.53862     10.13826      8.14080         0.008938     -0.248357      0.165265
      3.04773     18.01142      9.63688        -0.001519      0.258759      0.120270
      3.04558     11.75765     10.14748        -0.001550     -0.136289      0.055809
      0.05809      0.46652     11.75663        -0.009768      0.323982     -0.057378
      1.54461     13.30367     12.31537         0.003019     -0.271037      0.032065
      1.55951      2.12076     13.76893        -0.005162      0.291759      0.023356
      3.04632     14.89428     14.41119        -0.006337      0.204541      0.051911
      3.06203      3.78414     15.77085        -0.000385      0.156121     -0.119975
      1.54305     16.62537     16.43767        -0.009366     -0.085979     -0.060748
      1.55834      5.64228     17.53283         0.007950     -0.255148     -0.598936
      3.04686     18.45488     18.34669        -0.006161     -0.087907     -0.346725
      1.56089      3.80204      8.38323        -0.002970      0.015630     -0.000112
      3.06440      2.27774      9.45184        -0.004429      0.321968     -0.225437
      3.06259      4.99651      9.79965         0.000318      0.044099     -0.071907
      1.55913      3.57843     11.02209         0.006440      0.026355     -0.271439
      1.55568      8.77143     11.16862         0.004092     -0.261588     -0.017544
      1.55984      6.25373     11.21733        -0.003977      0.215540     -0.125320
      3.06354      4.89934     12.49230        -0.010053      0.068096     -0.060479
      3.05923     10.01994     12.63940         0.000163     -0.126377      0.074162
      3.06060      7.54516     12.66518         0.000191      0.051480      0.087140
      1.55824      6.18154     13.99446        -0.000167      0.137026     -0.155326
      1.55687      8.78737     14.13931        -0.001563     -0.010859      0.015750
      3.05970      7.41494     15.50407         0.001603      0.321989     -0.240610
 -----------------------------------------------------------------------------------
    total drift:                               -0.002663     -0.029277     -0.021799
```

The slab's point 2, which is its lowest:

```
       N       E                     dE             d eps       ncg     rms          rms(c)
DAV:   1    -0.524054342636E+03   -0.52405E+03   -0.91439E+02 28725   0.464E+02    0.159E+01
DAV:   2    -0.543159217256E+03   -0.19105E+02   -0.18677E+02 32190   0.583E+01    0.681E+00
DAV:   3    -0.544725536091E+03   -0.15663E+01   -0.14024E+01 33090   0.226E+01    0.416E+00
DAV:   4    -0.544966826466E+03   -0.24129E+00   -0.20680E+00 32565   0.888E+00    0.284E+00
DAV:   5    -0.545009711146E+03   -0.42885E-01   -0.47511E-01 32865   0.479E+00    0.166E+00
DAV:   6    -0.545016623598E+03   -0.69125E-02   -0.15139E-01 32520   0.306E+00    0.112E+00
DAV:   7    -0.545019101271E+03   -0.24777E-02   -0.52542E-02 32535   0.175E+00    0.726E-01
DAV:   8    -0.545020167517E+03   -0.10662E-02   -0.23164E-02 32625   0.148E+00    0.405E-01
DAV:   9    -0.545021345428E+03   -0.11779E-02   -0.10764E-02 32925   0.705E-01    0.248E-01
DAV:  10    -0.545021687968E+03   -0.34254E-03   -0.30571E-03 32775   0.543E-01    0.197E-01
DAV:  11    -0.545021811994E+03   -0.12403E-03   -0.10574E-03 32460   0.313E-01    0.154E-01
DAV:  12    -0.545021860019E+03   -0.48026E-04   -0.64291E-04 31305   0.319E-01    0.784E-02
DAV:  13    -0.545021984993E+03   -0.12497E-03   -0.37372E-04 30525   0.167E-01    0.543E-02
DAV:  14    -0.545022087298E+03   -0.10231E-03   -0.97414E-05 21990   0.140E-01    0.384E-02
DAV:  15    -0.545022189640E+03   -0.10234E-03   -0.54491E-05 17565   0.694E-02    0.271E-02
DAV:  16    -0.545022281740E+03   -0.92100E-04   -0.28942E-05 14895   0.833E-02    0.199E-02
DAV:  17    -0.545022396374E+03   -0.11463E-03   -0.50988E-05 16470   0.834E-02    0.151E-02
DAV:  18    -0.545022510165E+03   -0.11379E-03   -0.10875E-04 20130   0.660E-02    0.135E-02
DAV:  19    -0.545022598985E+03   -0.88821E-04   -0.43642E-05 16215   0.504E-02    0.122E-02
DAV:  20    -0.545022707602E+03   -0.10862E-03   -0.34058E-05 15075   0.635E-02    0.108E-02
DAV:  21    -0.545022806021E+03   -0.98419E-04   -0.56355E-05 17025   0.770E-02    0.896E-03
DAV:  22    -0.545022884079E+03   -0.78058E-04   -0.99675E-05 19815   0.492E-02    0.910E-03
DAV:  23    -0.545022914252E+03   -0.30173E-04   -0.18956E-05 14310   0.349E-02    0.878E-03
DAV:  24    -0.545022942570E+03   -0.28318E-04   -0.11833E-05 13125   0.385E-02    0.718E-03
DAV:  25    -0.545022984330E+03   -0.41760E-04   -0.23059E-05 13980   0.580E-02    0.471E-03
DAV:  26    -0.545023017564E+03   -0.33234E-04   -0.30900E-05 15225   0.420E-02    0.350E-03
DAV:  27    -0.545023043785E+03   -0.26221E-04   -0.19246E-05 15180   0.344E-02    0.343E-03
DAV:  28    -0.545023052095E+03   -0.83104E-05   -0.65631E-06 12405   0.281E-02
   1 F= -.54502305E+03 E0= -.54500564E+03  d E =-.348296E-01  mag=    20.0005

  FREE ENERGIE OF THE ION-ELECTRON SYSTEM (eV)
  ---------------------------------------------------
  free  energy   TOTEN  =      -545.02305210 eV

  energy  without entropy=     -544.98822249  energy(sigma->0) =     -545.00563729

 dipolmoment           0.000000      0.000000     -0.051663 electrons x Angstroem

 POSITION                                       TOTAL-FORCE (eV/Angst)
 -----------------------------------------------------------------------------------
      3.05550     15.07855      7.65667        -0.010629      0.136397     -0.243781
      3.05389     17.77748      7.59305         0.004194     -0.258107      0.147012
      3.04691      8.92600      7.91359        -0.000835      0.085227     -0.093232
      3.04909     11.57566      8.16104         0.000289      0.015679     -0.005773
      1.54993     16.63397      9.71878        -0.005164     -0.087968     -0.254914
      0.05815      0.34883      9.66298         0.008013     -0.325685      0.276747
      1.54523     10.37004     10.16820         0.000452      0.361482     -0.288090
      1.54558     13.12603     10.27500         0.000901      0.004951     -0.020894
      3.04813     18.15455     11.69430         0.007221      0.252794      0.021404
      1.56037      1.83012     11.77118         0.000163     -0.407659      0.129576
      3.04807     11.91657     12.30590         0.000497      0.278724     -0.210665
      3.04709     14.67873     12.36341         0.003498     -0.108695     -0.095231
      3.06052      3.47778     13.73888         0.011820     -0.548081      0.420422
      0.05608      0.71652     13.78125         0.003300     -0.014773     -0.045967
      1.54324     16.27789     14.39563         0.000470     -0.088662      0.229623
      1.54248     13.46365     14.46088         0.000111      0.197150     -0.150934
      1.56099      5.14399     15.57894        -0.019493     -0.312770      0.375032
      1.55783      2.42199     15.82291         0.004053     -0.039909      0.031110
      3.04486     18.00528     16.34773        -0.005492      0.035351      0.094577
      3.04704     15.18667     16.57398         0.000575      0.200750     -0.091137
      3.05385      7.04489     17.42450        -0.003934     -0.245090      0.405651
      3.05973      4.31627     17.76612        -0.001791      0.071873      0.044121
      0.05286      0.64697     18.40418        -0.002365     -0.040089     -0.003927
      1.54003     17.03764     18.51613         0.004504      0.213563     -0.153000
      0.06637      0.36991      7.37210        -0.010340      0.137085     -0.109963
      1.54912     13.28326      7.69321        -0.008424     -0.061459      0.035050
      1.54050      7.24599      8.19187        -0.008091     -0.075852      0.055362
      3.05183     14.84148      9.97626         0.001202     -0.023952      0.023958
      1.54443     16.42165     12.01021        -0.004494     -0.075734      0.199037
      3.04622     18.03569     14.05635        -0.001235     -0.053845      0.023605
      3.04166     11.73738     14.62023         0.008473     -0.153426      0.022760
      3.05816      0.70924     16.07796         0.006277      0.012345     -0.014339
      1.54781     13.52549     16.74856        -0.011810     -0.131519      0.101657
      1.54165      8.76074     17.49394         0.028261      0.093317     -0.058797
      1.55706      2.49041     18.26172        -0.002354      0.004930      0.007279
      3.04243     15.49670     18.90656         0.005934     -0.139809      0.128765
      1.55175     16.33525      7.75112         0.003217      0.052129      0.133686
      1.54517     10.13638      8.19839        -0.004852     -0.086834      0.133096
      3.05121     18.01743      9.66188         0.003606      0.185742      0.050488
      3.04724     11.76859     10.17383         0.006818     -0.174071      0.134523
      0.05809      0.46652     11.75663        -0.006089      0.426078     -0.021513
      1.54461     13.30367     12.31537         0.006424     -0.221267      0.243222
      1.55951      2.12076     13.76893        -0.005758      0.261771     -0.106780
      3.04632     14.89428     14.41119        -0.001674      0.117320      0.078224
      3.06240      3.78282     15.75840        -0.003584      0.156649     -0.173962
      1.54191     16.60829     16.42708        -0.004427     -0.179142     -0.031531
      1.55350      5.65918     17.47885         0.016635     -0.030843     -0.209705
      3.04284     18.44787     18.28612         0.001014     -0.104209      0.050981
      1.56050      3.81708      8.36422        -0.000868      0.027240      0.038962
      3.06353      2.28468      9.41795        -0.003324      0.230508     -0.128526
      3.06293      5.00915      9.78738        -0.002905     -0.032221     -0.033062
      1.55913      3.57843     11.02209         0.006592      0.052139     -0.374574
      1.55568      8.77143     11.16862         0.005795     -0.363067      0.049988
      1.55984      6.25373     11.21733        -0.003069      0.210286     -0.130959
      3.06354      4.89934     12.49230        -0.009437      0.077707     -0.101780
      3.05923     10.01994     12.63940         0.000730     -0.150280      0.085359
      3.06060      7.54516     12.66518         0.001392      0.049602      0.083231
      1.55824      6.18154     13.99446        -0.001030      0.257878     -0.335919
      1.55687      8.78737     14.13931        -0.001463      0.001700      0.009031
      3.05970      7.41494     15.50407        -0.007503      0.326653     -0.374580
 -----------------------------------------------------------------------------------
    total drift:                               -0.034838     -0.037702     -0.041492

 magnetization (x)

# of ion       s       p       d       f       tot
--------------------------------------------------
    1        0.015   0.267   0.003   0.000   0.284
    2        0.018   0.248   0.002   0.000   0.268
    3        0.016   0.285   0.003   0.000   0.303
    4        0.019   0.277   0.002   0.000   0.298
    5        0.020   0.303   0.002   0.000   0.325
    6        0.007   0.087   0.001   0.000   0.095
    7        0.021   0.277   0.002   0.000   0.300
    8        0.020   0.284   0.003   0.000   0.307
    9       -0.006  -0.088  -0.001   0.000  -0.094
   10       -0.020  -0.258  -0.002   0.000  -0.280
   11        0.019   0.243   0.002   0.000   0.265
   12        0.019   0.275   0.002   0.000   0.297
   13       -0.020  -0.268  -0.002   0.000  -0.290
   14       -0.019  -0.271  -0.002   0.000  -0.293
   15        0.019   0.275   0.002   0.000   0.296
   16        0.018   0.240   0.002   0.000   0.260
   17       -0.020  -0.274  -0.002   0.000  -0.297
   18       -0.019  -0.270  -0.003   0.000  -0.292
   19        0.020   0.297   0.003   0.000   0.320
   20        0.019   0.245   0.002   0.000   0.266
   21       -0.012  -0.169  -0.002   0.000  -0.183
   22       -0.019  -0.264  -0.002   0.000  -0.285
   23        0.015   0.264   0.002   0.000   0.282
   24        0.019   0.249   0.002   0.000   0.270
   25        0.002   0.001   0.000   0.000   0.003
   26        0.003   0.002   0.000   0.000   0.005
   27        0.002   0.001   0.000   0.000   0.002
   28        0.003   0.002   0.000   0.000   0.005
   29        0.002   0.001   0.000   0.000   0.003
   30        0.001   0.001   0.000   0.000   0.003
   31        0.002   0.001   0.000   0.000   0.003
   32       -0.001  -0.001   0.000   0.000  -0.002
   33        0.003   0.002   0.000   0.000   0.005
   34       -0.003  -0.001   0.000   0.000  -0.004
   35       -0.000   0.000   0.000   0.000   0.000
   36        0.014   0.006   0.000   0.000   0.019
   37        0.021   0.031   4.107   0.001   4.159
   38        0.022   0.031   4.128   0.001   4.182
   39        0.016   0.012   4.154   0.000   4.182
   40        0.017   0.013   4.178   0.001   4.209
   41       -0.016  -0.014  -4.172  -0.000  -4.203
   42        0.017   0.012   4.171   0.000   4.201
   43       -0.017  -0.013  -4.173  -0.000  -4.204
   44        0.016   0.012   4.117   0.001   4.146
   45       -0.018  -0.014  -4.162  -0.001  -4.194
   46        0.017   0.011   4.148   0.001   4.176
   47       -0.020  -0.029  -4.025  -0.001  -4.075
   48        0.020   0.031   4.117   0.001   4.169
   49        0.000  -0.001  -0.001   0.000  -0.002
   50       -0.000   0.006  -0.006   0.000   0.000
   51       -0.000  -0.002   0.000  -0.000  -0.001
   52        0.000  -0.003  -0.024  -0.000  -0.028
   53        0.003   0.006   0.024   0.000   0.032
   54        0.001  -0.000   0.005  -0.000   0.006
   55       -0.000  -0.002  -0.020  -0.000  -0.022
   56       -0.001   0.003   0.027   0.000   0.030
   57        0.000   0.002  -0.001   0.000   0.001
   58        0.001  -0.004  -0.034  -0.000  -0.036
   59       -0.002   0.005  -0.001   0.000   0.002
   60        0.004   0.000  -0.021  -0.000  -0.017
--------------------------------------------------
tot          0.259   2.360  16.556   0.002  19.177
```

For each point the relaxation's driver returned the following. Its force is the largest on a free atom, after the crystal's are taken off.

| Point | Energy (eV) | Work added back (eV) | Largest force (eV/Å) | Surface energy (J/m²) | Expected further fall (J/m²) | Electronic cycles |
| --- | --- | --- | --- | --- | --- | --- |
| 1 | −544.9270 | −0.0445 | 0.437 | 0.7380 | 0.0134 | 24 |
| 2 | −545.0056 | −0.0606 | 0.166 | 0.7247 | 0.0013 | 28 |

At the lowest point, γ = (E_slab + W − N e_crystal)/2A = (−545.0056 + (−0.0606) − 60 × (−9.17084))/(2 × 57.30) = 0.04523 eV/Å², or 0.725 J/m². PET-OMat gave 0.705. The largest force on a held atom is 0.69 eV/Å. The relaxation ends here, since a further step is expected to gain under 0.004 J/m².

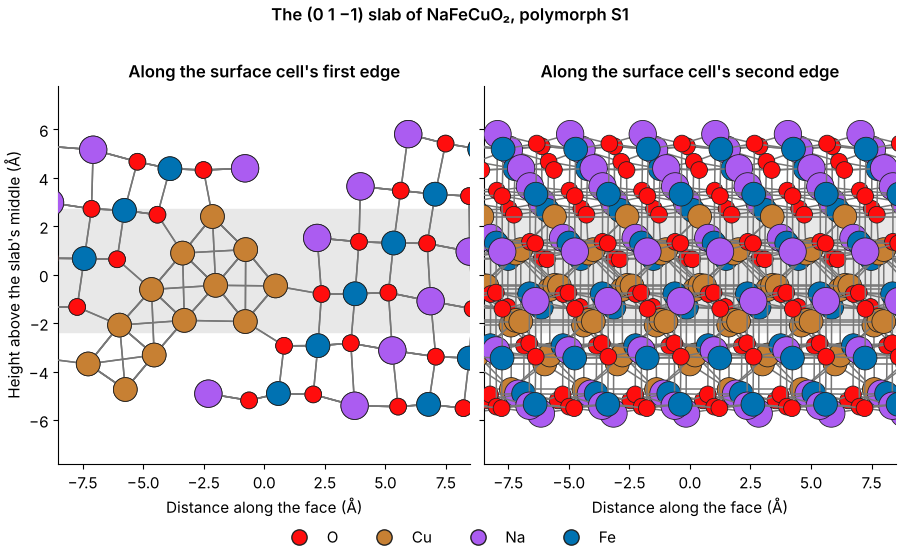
The (0 1 −1) slab at its lowest point in DFT, seen edge on from two directions, with vacuum above and below. The grey band spans the atoms that were held where the crystal has them.

To test the thickness, the same cut is relaxed in PET-OMat with more repeats and a deeper skin of free atoms, in the cut's own symmetry. It returned:

| Atoms | Thickness (Å) | Energy (eV) | Crystal's energy per atom (eV) | γ (J/m²) |
| --- | --- | --- | --- | --- |
| 60 | 11.38 | −323.9511 | −5.483214 | 0.7048 |
| 120 | 23.59 | −653.0143 | −5.483214 | 0.6950 |
| 180 | 35.80 | −982.0318 | −5.483214 | 0.6915 |

To test the mesh, the first point is run again on 15×3×1, with the crystal on 15×3×4. The crystal's energy and then the slab's:

```
  FREE ENERGIE OF THE ION-ELECTRON SYSTEM (eV)
  ---------------------------------------------------
  free  energy   TOTEN  =      -550.30309296 eV

  energy  without entropy=     -550.25899339  energy(sigma->0) =     -550.28104317

  FREE ENERGIE OF THE ION-ELECTRON SYSTEM (eV)
  ---------------------------------------------------
  free  energy   TOTEN  =      -544.93938769 eV

  energy  without entropy=     -544.89444543  energy(sigma->0) =     -544.91691656
```

With −0.0084 eV of work added back, they give 0.7487 J/m² against 0.7380, a change of +0.0107.

Once relaxed it has Na and O outermost on top and Na, O and Fe below. The atom that moved most is Na 27, by 0.43 Å. The atoms are numbered in the order of VASP's output. In the table x and y lie in the face and z is the height above the slab's middle, all in Å. The move is from the atom's place in the crystal, and a positive outward move is away from the middle. Neighbours are counted out to the bonds' cutoffs.

| Atom | x | y | z | Move | Outward | Neighbours in the crystal, as cut and relaxed |
| --- | --- | --- | --- | --- | --- | --- |
| O 1 | 3.055 | 15.079 | −5.445 | 0.202 | −0.185 | 6, 5, 5 |
| O 2 | 3.054 | 17.777 | −5.509 | 0.215 | −0.118 | 6, 5, 5 |
| O 3 | 3.047 | 8.926 | −5.188 | 0.253 | +0.234 | 5, 4, 4 |
| O 4 | 3.049 | 11.576 | −4.941 | 0.028 | +0.010 | 6, 5, 5 |
| O 5 | 1.550 | 16.634 | −3.383 | 0.155 | −0.152 | 6, 6, 6 |
| O 6 | 0.058 | 0.349 | −3.439 | 0.020 | +0.005 | 5, 5, 5 |
| O 7 | 1.545 | 10.370 | −2.933 | 0.020 | +0.005 | 4, 4, 4 |
| O 8 | 1.546 | 13.126 | −2.827 | 0.038 | −0.013 | 6, 6, 6 |
| O 9 | 3.048 | 18.155 | −1.407 | held |  | 6, 6, 6 |
| O 10 | 1.560 | 1.830 | −1.330 | held |  | 4, 4, 4 |
| O 11 | 3.048 | 11.917 | −0.796 | held |  | 5, 5, 5 |
| O 12 | 3.047 | 14.679 | −0.738 | held |  | 6, 6, 6 |
| O 13 | 3.061 | 3.478 | 0.637 | held |  | 4, 4, 4 |
| O 14 | 0.056 | 0.717 | 0.680 | held |  | 6, 6, 6 |
| O 15 | 1.543 | 16.278 | 1.294 | held |  | 6, 6, 6 |
| O 16 | 1.542 | 13.464 | 1.359 | held |  | 6, 6, 6 |
| O 17 | 1.561 | 5.144 | 2.477 | 0.109 | −0.080 | 4, 4, 4 |
| O 18 | 1.558 | 2.422 | 2.721 | 0.050 | +0.038 | 6, 6, 6 |
| O 19 | 3.045 | 18.005 | 3.246 | 0.019 | −0.012 | 6, 6, 6 |
| O 20 | 3.047 | 15.187 | 3.472 | 0.073 | +0.071 | 6, 6, 6 |
| O 21 | 3.054 | 7.045 | 4.323 | 0.078 | −0.072 | 6, 5, 5 |
| O 22 | 3.060 | 4.316 | 4.665 | 0.069 | +0.023 | 6, 5, 5 |
| O 23 | 0.053 | 0.647 | 5.303 | 0.099 | +0.078 | 6, 5, 5 |
| O 24 | 1.540 | 17.038 | 5.415 | 0.094 | +0.058 | 6, 5, 5 |
| Na 25 | 3.072 | 0.370 | −5.730 | 0.307 | +0.038 | 3, 3, 3 |
| Na 26 | 1.549 | 13.283 | −5.408 | 0.183 | +0.165 | 6, 5, 5 |
| Na 27 | 1.540 | 7.246 | −4.910 | 0.426 | +0.425 | 3, 2, 2 |
| Na 28 | 3.052 | 14.841 | −3.125 | 0.092 | −0.060 | 6, 6, 6 |
| Na 29 | 1.544 | 16.422 | −1.091 | held |  | 6, 6, 6 |
| Na 30 | 3.046 | 18.036 | 0.955 | held |  | 6, 6, 6 |
| Na 31 | 3.042 | 11.737 | 1.519 | held |  | 3, 3, 3 |
| Na 32 | 0.052 | 0.709 | 2.976 | 0.021 | +0.016 | 6, 6, 6 |
| Na 33 | 1.548 | 13.525 | 3.647 | 0.055 | −0.044 | 3, 3, 3 |
| Na 34 | 1.542 | 8.761 | 4.392 | 0.132 | +0.117 | 3, 2, 2 |
| Na 35 | 1.557 | 2.490 | 5.160 | 0.192 | +0.190 | 6, 5, 5 |
| Na 36 | 3.042 | 15.497 | 5.805 | 0.193 | +0.113 | 3, 3, 3 |
| Fe 37 | 1.552 | 16.335 | −5.350 | 0.298 | −0.224 | 6, 5, 5 |
| Fe 38 | 1.545 | 10.136 | −4.903 | 0.066 | −0.041 | 6, 5, 5 |
| Fe 39 | 3.051 | 18.017 | −3.440 | 0.047 | −0.036 | 6, 6, 6 |
| Fe 40 | 3.047 | 11.769 | −2.928 | 0.036 | +0.035 | 6, 6, 6 |
| Fe 41 | 0.058 | 0.467 | −1.345 | held |  | 6, 6, 6 |
| Fe 42 | 1.545 | 13.304 | −0.786 | held |  | 6, 6, 6 |
| Fe 43 | 1.560 | 2.121 | 0.667 | held |  | 6, 6, 6 |
| Fe 44 | 3.046 | 14.894 | 1.310 | held |  | 6, 6, 6 |
| Fe 45 | 3.062 | 3.783 | 2.657 | 0.068 | +0.027 | 6, 6, 6 |
| Fe 46 | 1.542 | 16.608 | 3.325 | 0.015 | +0.014 | 6, 6, 6 |
| Fe 47 | 1.554 | 5.659 | 4.377 | 0.189 | −0.187 | 6, 5, 5 |
| Fe 48 | 3.043 | 18.448 | 5.185 | 0.106 | −0.086 | 6, 5, 5 |
| Cu 49 | 1.560 | 3.817 | −4.737 | 0.128 | −0.036 | 7, 7, 7 |
| Cu 50 | 3.064 | 2.285 | −3.684 | 0.130 | +0.129 | 8, 8, 8 |
| Cu 51 | 3.063 | 5.009 | −3.314 | 0.071 | −0.028 | 10, 10, 10 |
| Cu 52 | 1.559 | 3.578 | −2.080 | held |  | 11, 11, 11 |
| Cu 53 | 1.556 | 8.771 | −1.933 | held |  | 9, 9, 9 |
| Cu 54 | 1.560 | 6.254 | −1.884 | held |  | 11, 11, 11 |
| Cu 55 | 3.064 | 4.899 | −0.609 | held |  | 11, 11, 11 |
| Cu 56 | 3.059 | 10.020 | −0.462 | held |  | 8, 8, 8 |
| Cu 57 | 3.061 | 7.545 | −0.436 | held |  | 13, 13, 13 |
| Cu 58 | 1.558 | 6.182 | 0.893 | held |  | 11, 11, 11 |
| Cu 59 | 1.557 | 8.787 | 1.038 | held |  | 10, 10, 10 |
| Cu 60 | 3.060 | 7.415 | 2.402 | held |  | 8, 8, 8 |

These are the cut slab's bonds that have an atom within 2 Å of the outermost ones, with the same pairs of atoms after relaxing.

| Bond | Count | Mean and range as cut (Å) | Relaxed (Å) |
| --- | --- | --- | --- |
| Cu–Cu | 6 | 2.554 (2.39 to 3.01) | 2.539 (2.39 to 3.01) |
| Cu–O | 1 | 2.021 (2.02) | 1.956 (1.96) |
| Fe–O | 24 | 2.058 (2.03 to 2.15) | 2.027 (1.95 to 2.13) |
| Na–O | 22 | 2.317 (2.22 to 2.46) | 2.329 (2.19 to 2.59) |

No surface stress is taken from this slab, since a held atom is under more than 0.5 eV/Å or has lost a neighbour.

By Tersoff and Hamann's rule, an STM's current follows the density of the states between the Fermi level and the bias, at the tip. The tip is set to follow the density that those states have on average 2.5 Å above the outermost atom, or 8 times their largest near 5 Å if that is more. From VASP's partial densities the program returned:

| States | Window on the slab's zero (eV) | Levels in it | Density followed (e/Å³) | Lowest and highest tip (Å) | Corrugation (Å) |
| --- | --- | --- | --- | --- | --- |
| filled | 0.56 to 1.06 | 42 | 2.55e−04 | −0.20 and 3.57 | at least 3.77 |
| empty | 1.06 to 1.56 | 110 | 3.80e−04 | 0.23 and 3.51 | at least 3.28 |

The tip is kept between −2.0 and 5 Å. An image that rests on few levels depends on the k-mesh.

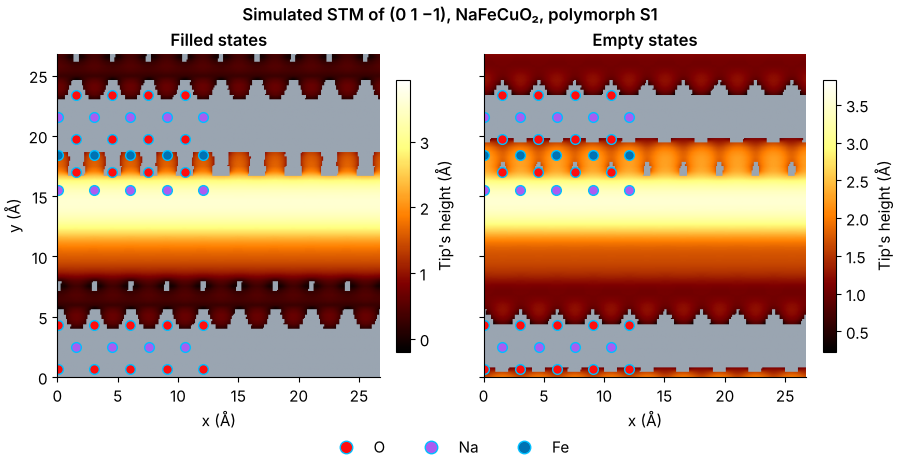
The (0 1 −1) slab's upper side in a simulated constant-current STM, from its filled and empty states within 0.5 eV of the Fermi level. Heights are from the outermost atom, and the atoms within 1.2 Å of that are marked in the left half. In the grey areas the tip came within 1.5 Å of an atom, or within 0.15 Å of its lowest allowed height, before it reached that current, and gaps of under about 1 Å between such areas are grey too.

#### The (010) face

The slab has 60 atoms in 1 repeat of the crystal, and as cut is 14.7 Å thick between its outermost atoms, with 14.8 Å of vacuum. Its surface cell is 3.006 by 15.698 Å at 90.0°, with an area of 47.19 Å², and its k-mesh is 11×2×1. The cut breaks 2 Cu–O bonds in each surface cell. For speed the projectors are applied in real space, here and in the crystal's run. Its two sides differ, so a dipole correction is applied, and the energy is the mean of the two. The 24 atoms nearest the middle are held.

The crystal itself is calculated first, in a cell with the same surface vectors and a 11×2×3 mesh, so that errors of the mesh cancel. VASP printed:

```
  FREE ENERGIE OF THE ION-ELECTRON SYSTEM (eV)
  ---------------------------------------------------
  free  energy   TOTEN  =      -550.28669779 eV

  energy  without entropy=     -550.23834560  energy(sigma->0) =     -550.26252170

 POSITION                                       TOTAL-FORCE (eV/Angst)
 -----------------------------------------------------------------------------------
      0.05510     14.50842     10.09048         0.000539      0.008656      0.030510
      1.55820      3.18415      6.88764         0.003322     -0.030532      0.032607
      0.05399      2.23573      4.80560         0.014781     -0.023030      0.427535
      1.55742     15.45045     12.27843        -0.002718     -0.012307     -0.284053
      1.55827     17.11326      9.99256        -0.001601     -0.029070      0.041829
      1.55999     13.58667      6.93304        -0.002834     -0.068213     -0.223602
      0.05551     12.81360      4.66598         0.004877      0.022441      0.518829
      0.05584     18.09956     12.10947        -0.001175     -0.052585     -0.255401
      1.55895     11.92267     10.05716         0.000695      0.038946      0.045520
      0.05608     16.23173      6.98003         0.001816     -0.088523     -0.013449
      1.56037     15.36811      4.85056        -0.002479     -0.105299      0.499116
      0.05433     12.79049     12.32048        -0.000584     -0.011724     -0.295427
      1.55899      6.72785      9.81554        -0.002100     -0.008572      0.039835
      0.05724     10.99619      6.75399        -0.004189      0.253723      0.031332
      1.55717     10.18049      4.43529         0.002941      0.147173      0.293930
      0.05654      7.52340     12.01643        -0.002982      0.020363     -0.478088
      0.05669      9.33437      9.91676        -0.000917      0.029452      0.063679
      0.05645      5.83644      6.71990        -0.002491      0.041859     -0.040802
      1.55984      4.82284      4.65945        -0.002771      0.085646      0.498760
      1.55992     10.14198     12.16951        -0.000959      0.077359     -0.394359
      0.05507      4.06214      9.84349        -0.000384     -0.027727      0.029508
      1.56012      8.41969      6.60879        -0.008301     -0.206884     -0.202590
      0.05515      7.41875      4.36942        -0.002357     -0.029149      0.386961
      1.55719      4.96630     11.95790         0.000004     -0.045759     -0.205830
      0.05628     12.74330      8.47948         0.009941     -0.036215      0.003044
      0.05229     14.62351     13.76227         0.004303      0.009806      0.206212
      0.05254     11.24912      3.00911         0.001884      0.014982     -0.169456
      1.55808     15.34924      8.50997         0.003456      0.010287      0.016524
      1.56042     17.33992     13.58333         0.004915      0.025051      0.212180
      0.05460      2.29487      8.42874         0.008699      0.027197     -0.039445
      0.05224      4.34957     13.46932         0.003476      0.006754      0.152037
      1.55876      4.97202      8.31249        -0.014297     -0.006535     -0.013835
      1.55446      8.42218      2.93709         0.015334      0.003831     -0.129484
      0.05641      7.59061      8.25090        -0.012581      0.022256     -0.014302
      1.56057     10.16491      8.33818        -0.003740     -0.018537     -0.047943
      1.55351     11.82952     13.76338         0.008536     -0.016810      0.198172
      1.55817     13.65096     11.17647        -0.003199     -0.014528      0.106249
      1.55951     17.10467      5.88003        -0.007002      0.128758     -0.227594
      0.05494     16.28997     11.09631         0.002790      0.028956      0.111511
      1.55906     11.91096      5.71622        -0.001624     -0.264708     -0.120363
      1.55748      3.22782     10.95016         0.003824      0.043138      0.102110
      0.05809     14.49980      5.90206        -0.005857      0.213053     -0.209793
      0.05519      5.82898     10.90689        -0.000457      0.028519      0.120723
      0.05507      9.32601      5.57613         0.007127     -0.009335     -0.126443
      1.55888      8.41495     10.97075         0.004816     -0.045745      0.198028
      0.05665      4.01588      5.77227        -0.004598     -0.004365     -0.243652
      0.05647     11.02110     11.09653        -0.003077     -0.034131      0.149302
      1.55919      6.64880      5.59282         0.000599     -0.019452     -0.110135
      0.05701      2.15951      2.91643        -0.007261     -0.028386     -0.117851
      1.55860     13.86175      1.23617        -0.002945      0.041644      0.000930
      0.05657     13.93070      3.09118        -0.001883      0.046624     -0.295674
      0.05585     15.76013      1.16470        -0.001187     -0.049701      0.003557
      1.55912     15.88421      3.01989         0.001358     -0.020967     -0.275421
      0.06753      7.28073     13.90115         0.001216      0.007139      0.190941
      1.55919      2.01900      1.06166        -0.002254     -0.048288     -0.025659
      1.57108      9.20941     13.85437         0.000486     -0.064652      0.234588
      0.05407      3.95681      0.96708        -0.002585      0.058952     -0.022360
      1.55759      4.13377      2.86317         0.000547      0.003356     -0.199422
      1.55621      5.88413      0.92730        -0.003416      0.022798      0.020818
      0.05317      6.08316      2.85253         0.004522     -0.046988     -0.184448
 -----------------------------------------------------------------------------------
    total drift:                                0.020665      0.059593      0.017584
```

Its 60 atoms have −550.2625 eV, or −9.17104 eV each, and its largest force is 0.519 eV/Å. Those leftover forces are taken off the slab's, and the work that they do is added back to its energy, so that only the face moves the atoms.

The slab's point 1:

```
       N       E                     dE             d eps       ncg     rms          rms(c)
DAV:   1    -0.547784281368E+03   -0.54778E+03   -0.22589E+01 30105   0.491E+01    0.113E+01
DAV:   2    -0.546874115404E+03    0.91017E+00   -0.23515E+01 29175   0.468E+01    0.928E+00
DAV:   3    -0.545782448407E+03    0.10917E+01   -0.67501E+00 31260   0.244E+01    0.556E+00
DAV:   4    -0.545653678889E+03    0.12877E+00   -0.18240E+00 31095   0.114E+01    0.418E+00
DAV:   5    -0.545555433130E+03    0.98246E-01   -0.35245E-01 31605   0.740E+00    0.376E+00
DAV:   6    -0.545553067546E+03    0.23656E-02   -0.22110E-01 30075   0.608E+00    0.337E+00
DAV:   7    -0.545539835289E+03    0.13232E-01   -0.15232E-01 29955   0.443E+00    0.215E+00
DAV:   8    -0.545532173639E+03    0.76617E-02   -0.13567E-01 29145   0.311E+00    0.120E+00
DAV:   9    -0.545551757485E+03   -0.19584E-01   -0.48514E-02 30945   0.172E+00    0.836E-01
DAV:  10    -0.545557139244E+03   -0.53818E-02   -0.19437E-02 31800   0.125E+00    0.499E-01
DAV:  11    -0.545556754005E+03    0.38524E-03   -0.10192E-02 28740   0.981E-01    0.388E-01
DAV:  12    -0.545555702579E+03    0.10514E-02   -0.61317E-03 31545   0.785E-01    0.206E-01
DAV:  13    -0.545555496833E+03    0.20575E-03   -0.32246E-03 32055   0.395E-01    0.154E-01
DAV:  14    -0.545555462804E+03    0.34028E-04   -0.14541E-03 29895   0.386E-01    0.103E-01
DAV:  15    -0.545555588326E+03   -0.12552E-03   -0.10925E-03 31320   0.198E-01    0.590E-02
DAV:  16    -0.545555625389E+03   -0.37063E-04   -0.36423E-04 25410   0.130E-01    0.442E-02
DAV:  17    -0.545555700670E+03   -0.75281E-04   -0.21693E-04 22530   0.113E-01    0.295E-02
DAV:  18    -0.545555784489E+03   -0.83819E-04   -0.10715E-04 19380   0.108E-01    0.187E-02
DAV:  19    -0.545555849377E+03   -0.64887E-04   -0.20265E-04 21585   0.779E-02    0.165E-02
DAV:  20    -0.545555943908E+03   -0.94531E-04   -0.55708E-05 15870   0.636E-02    0.119E-02
DAV:  21    -0.545556038220E+03   -0.94312E-04   -0.11279E-04 16590   0.605E-02    0.109E-02
DAV:  22    -0.545556127026E+03   -0.88806E-04   -0.47087E-05 15330   0.590E-02    0.826E-03
DAV:  23    -0.545556182233E+03   -0.55207E-04   -0.47542E-05 14400   0.527E-02    0.678E-03
DAV:  24    -0.545556248346E+03   -0.66113E-04   -0.71771E-05 15660   0.539E-02    0.542E-03
DAV:  25    -0.545556283254E+03   -0.34908E-04   -0.33838E-05 14385   0.465E-02    0.427E-03
DAV:  26    -0.545556314092E+03   -0.30838E-04   -0.16296E-05 13005   0.436E-02    0.357E-03
DAV:  27    -0.545556344987E+03   -0.30895E-04   -0.14704E-05 12915   0.379E-02    0.290E-03
DAV:  28    -0.545556359165E+03   -0.14178E-04   -0.11997E-05 12855   0.380E-02
   1 F= -.54555636E+03 E0= -.54553942E+03  d E =-.338726E-01  mag=    19.4933

  FREE ENERGIE OF THE ION-ELECTRON SYSTEM (eV)
  ---------------------------------------------------
  free  energy   TOTEN  =      -545.55635917 eV

  energy  without entropy=     -545.52248657  energy(sigma->0) =     -545.53942287

 dipolmoment           0.000000      0.000000     -0.265379 electrons x Angstroem

 POSITION                                       TOTAL-FORCE (eV/Angst)
 -----------------------------------------------------------------------------------
      1.57353     11.13607     12.75351         0.001946      0.168417      0.473288
      0.06968     13.89781     12.81937         0.003705      0.167805     -0.053804
      0.07235      8.54015     13.04353        -0.005165      0.128396      0.426745
      1.57324      0.83250     13.05006         0.010694      0.080486      0.478381
      1.57237      5.95305     13.18968         0.017092      0.018531      0.482014
      0.07222      3.38700     13.23464        -0.000955     -0.131223      0.322865
      0.07263     12.13700     14.99287        -0.009567     -0.304036     -0.253304
      1.57483      9.55376     15.10398        -0.000630      0.019134     -0.164065
      1.57563     14.71350     15.13807        -0.006156      0.005585     -0.237751
      0.07071      6.90147     15.27172         0.004281      0.024607     -0.042519
      0.07184      1.60556     15.31712        -0.000482     -0.054529     -0.335722
      1.57381      4.25063     15.36411         0.002640     -0.138193     -0.091158
      0.07110     10.40818     18.18646        -0.001050      0.108957      0.223893
      1.57332      7.77558     18.26539        -0.000670      0.097710      0.142056
      1.57484     12.99741     18.27058        -0.001573      0.168759      0.227504
      0.06927      5.14113     18.37644         0.001089     -0.109699      0.155747
      0.07071     15.64968     18.37064         0.001785     -0.073192      0.199409
      1.57221      2.52960     18.45891        -0.000042     -0.166217      0.147410
      0.06961      8.69764     20.43572         0.002682      0.168641     -0.238362
      1.57428     11.20554     20.44343        -0.005802     -0.003600     -0.420949
      1.57289      6.09313     20.49733        -0.001837     -0.126442     -0.233295
      0.07129     13.84908     20.46041        -0.002853      0.093184     -0.383215
      0.06823      3.48011     20.66047        -0.003660     -0.102364     -0.339231
      1.57226      0.78881     20.66106        -0.003469     -0.137052     -0.342931
      0.06794     12.11918     11.33701         0.010251     -0.120623     -0.075827
      1.57153     14.96799     11.42510        -0.001957      0.101273     -0.054293
      1.57479     11.30792     16.63498        -0.000307      0.062188      0.110026
      0.07127      8.68934     16.69657        -0.001200     -0.112011      0.081323
      0.07308     13.88222     16.72227        -0.007837     -0.143331      0.014173
      1.57299      6.01218     16.81282         0.000426      0.092961      0.218673
      1.57401      0.76220     16.86357        -0.001034      0.015796     -0.138411
      0.06993      3.36813     16.89405         0.000386      0.069295      0.021363
      1.57180      9.50704     21.94318         0.002976     -0.015356     -0.023176
      0.07008      5.46043     21.94439        -0.002040      0.061618      0.265568
      1.56777      2.55323     22.03576         0.019983      0.053427      0.217024
      0.06613     15.34714     21.97987         0.000701     -0.000237      0.183261
      1.57346     13.04333     13.96021         0.009050     -0.072936      0.201005
      0.07170     10.36611     13.97690         0.001194      0.010312      0.143878
      0.07157     15.62828     14.10030        -0.000260     -0.007618      0.030867
      1.57503      7.73320     14.15635        -0.003535     -0.143531     -0.131556
      0.07136      5.12357     14.26411        -0.009062      0.208509     -0.201040
      1.57581      2.51870     14.28614        -0.009395      0.179764     -0.132042
      1.57369      9.56991     19.25946        -0.001300     -0.236356      0.051205
      0.06995      6.98762     19.42432        -0.001222      0.006933      0.071125
      0.07064     12.10766     19.47770         0.004116     -0.133030      0.126658
      1.57152      4.31592     19.47019         0.002368      0.213797      0.074242
      1.57346     14.64999     19.39957         0.002083     -0.045587      0.045576
      0.06919      1.62187     19.51356        -0.001496      0.200895      0.064474
      1.57917      9.43938      7.43528        -0.000609     -0.112945      0.250860
      0.07616      7.53450      7.48632         0.000677      0.085616      0.311860
      0.07660      9.70378      9.34199        -0.006129      0.047543     -0.068447
      1.57954      7.79142      9.37817         0.002746     -0.036867     -0.101029
      0.07861      5.86876      9.41221        -0.002602     -0.118566     -0.110949
      1.58284      3.94612      9.54355        -0.002777      0.023019     -0.028594
      0.08021      2.04624      9.62287         0.000593     -0.012772      0.030746
      1.57684      9.77624     11.27644         0.005810      0.015041     -0.340249
      0.07648      7.84566     11.25699        -0.001148     -0.074758     -0.280256
      1.58215      5.86775     11.29686        -0.010229      0.022314     -0.212755
      0.07924      3.89898     11.40831         0.002405      0.032487     -0.354382
      1.58370      1.93938     11.46119        -0.003629     -0.019927     -0.403909
 -----------------------------------------------------------------------------------
    total drift:                                0.020536     -0.017577     -0.037642
```

The slab's point 2, which is its lowest:

```
       N       E                     dE             d eps       ncg     rms          rms(c)
DAV:   1    -0.536339886664E+03   -0.53634E+03   -0.59046E+02 20205   0.158E+02    0.141E+01
DAV:   2    -0.545187676662E+03   -0.88478E+01   -0.90033E+01 32325   0.495E+01    0.751E+00
DAV:   3    -0.545521145132E+03   -0.33347E+00   -0.53974E+00 30180   0.136E+01    0.190E+00
DAV:   4    -0.545608985060E+03   -0.87840E-01   -0.78788E-01 31800   0.510E+00    0.266E+00
DAV:   5    -0.545610541158E+03   -0.15561E-02   -0.14374E-01 31935   0.221E+00    0.161E+00
DAV:   6    -0.545606444093E+03    0.40971E-02   -0.35052E-02 31890   0.133E+00    0.126E+00
DAV:   7    -0.545604101970E+03    0.23421E-02   -0.18822E-02 31485   0.107E+00    0.793E-01
DAV:   8    -0.545603804560E+03    0.29741E-03   -0.77497E-03 31725   0.561E-01    0.498E-01
DAV:   9    -0.545603826393E+03   -0.21832E-04   -0.33888E-03 31500   0.397E-01    0.235E-01
DAV:  10    -0.545603930015E+03   -0.10362E-03   -0.17685E-03 31860   0.264E-01    0.121E-01
DAV:  11    -0.545603999827E+03   -0.69812E-04   -0.49270E-04 29565   0.179E-01    0.674E-02
DAV:  12    -0.545604077586E+03   -0.77759E-04   -0.18126E-04 24120   0.120E-01    0.540E-02
DAV:  13    -0.545604109700E+03   -0.32114E-04   -0.48439E-05 16110   0.804E-02    0.305E-02
DAV:  14    -0.545604167545E+03   -0.57845E-04   -0.33578E-05 14070   0.614E-02    0.181E-02
DAV:  15    -0.545604197929E+03   -0.30384E-04   -0.23017E-05 13035   0.537E-02    0.112E-02
DAV:  16    -0.545604222444E+03   -0.24515E-04   -0.18298E-05 12540   0.435E-02    0.718E-03
DAV:  17    -0.545604261448E+03   -0.39004E-04   -0.11990E-05 11970   0.480E-02    0.389E-03
DAV:  18    -0.545604281641E+03   -0.20193E-04   -0.20214E-05 12720   0.388E-02    0.335E-03
DAV:  19    -0.545604296678E+03   -0.15037E-04   -0.10335E-05 11895   0.414E-02
   1 F= -.54560430E+03 E0= -.54558871E+03  d E =-.311719E-01  mag=    19.4669

  FREE ENERGIE OF THE ION-ELECTRON SYSTEM (eV)
  ---------------------------------------------------
  free  energy   TOTEN  =      -545.60429668 eV

  energy  without entropy=     -545.57312474  energy(sigma->0) =     -545.58871071

 dipolmoment           0.000000      0.000000     -0.270261 electrons x Angstroem

 POSITION                                       TOTAL-FORCE (eV/Angst)
 -----------------------------------------------------------------------------------
      1.57353     11.13607     12.75351        -0.001712      0.075980      0.414148
      0.06968     13.89781     12.81937        -0.001039      0.154775     -0.038502
      0.07235      8.54015     13.04353        -0.004953      0.108992      0.391837
      1.57324      0.83250     13.05006         0.011014      0.160714      0.475464
      1.57237      5.95305     13.18968         0.017004      0.000824      0.366010
      0.07222      3.38700     13.23464        -0.001084     -0.118856      0.242623
      0.07263     12.13700     14.99287        -0.009819     -0.297297     -0.232010
      1.57483      9.55376     15.10398        -0.000893      0.022551     -0.113999
      1.57563     14.71350     15.13807        -0.006356     -0.001333     -0.225593
      0.07071      6.90147     15.27172         0.004062      0.017630      0.013370
      0.07184      1.60556     15.31712        -0.000546     -0.053562     -0.316813
      1.57381      4.25063     15.36411         0.002583     -0.137481     -0.052569
      0.07097     10.42280     18.20992        -0.001068     -0.011172      0.024804
      1.57347      7.78225     18.28471        -0.001038     -0.039713      0.023866
      1.57431     13.00866     18.29732        -0.002355      0.035755      0.052375
      0.07050      5.14210     18.39555        -0.002092     -0.029163      0.042092
      0.07027     15.64641     18.39419        -0.000657      0.049411      0.043777
      1.57318      2.52357     18.47509        -0.000405     -0.003346      0.033589
      0.07104      8.71451     20.43986        -0.000940     -0.062338     -0.176210
      1.57341     11.20102     20.46367        -0.002250      0.025972     -0.457852
      1.57293      6.09390     20.51882         0.000100     -0.053687     -0.256922
      0.07054     13.85135     20.48137        -0.002257      0.076346     -0.358620
      0.07362      3.48085     20.66568        -0.002970     -0.021596     -0.281999
      1.56799      0.78845     20.67254         0.014540     -0.004334     -0.271106
      0.06666     12.09837     11.35607         0.018649      0.003098     -0.136610
      1.56870     14.97827     11.45386         0.010860      0.024262     -0.157976
      1.57479     11.30792     16.63498        -0.000754      0.090870      0.190747
      0.07127      8.68934     16.69657        -0.001258     -0.069944      0.133181
      0.07308     13.88222     16.72227        -0.008331     -0.148369      0.106952
      1.57299      6.01218     16.81282         0.001585      0.107134      0.262790
      1.57401      0.76220     16.86357        -0.001650     -0.022628     -0.041025
      0.06993      3.36813     16.89405         0.002038      0.055269      0.079533
      1.57549      9.50839     21.95019        -0.004872      0.002877     -0.010235
      0.06896      5.48043     21.98007         0.006748      0.036112      0.229000
      1.58279      2.57076     22.04892        -0.028027     -0.007641      0.167814
      0.05969     15.36315     21.99132         0.021008     -0.017433      0.122522
      1.57346     13.04333     13.96021         0.008751     -0.087034      0.213001
      0.07170     10.36611     13.97690         0.001128     -0.050603      0.058111
      0.07157     15.62828     14.10030        -0.001244      0.003611      0.072348
      1.57503      7.73320     14.15635        -0.003758     -0.109413     -0.227915
      0.07136      5.12357     14.26411        -0.009201      0.213907     -0.262188
      1.57581      2.51870     14.28614        -0.009442      0.177137     -0.183282
      1.57356      9.56583     19.26656        -0.000614      0.051664      0.129635
      0.06974      6.99090     19.44150         0.002677      0.060031      0.099847
      0.06981     12.10766     19.49907         0.005509     -0.040737      0.184477
      1.57310      4.32776     19.48339         0.002142      0.039805      0.114355
      1.57293     14.65387     19.41405        -0.003479     -0.061813      0.147798
      0.06987      1.63508     19.52609        -0.001674     -0.036005      0.096600
      1.57795      9.38463      7.38829         0.001919     -0.048436      0.221030
      0.07554      7.50361      7.50524         0.000752      0.000241      0.174309
      0.07540      9.66377      9.27959        -0.001799      0.021229      0.017971
      1.57933      7.73816      9.37282        -0.002796      0.036019     -0.024801
      0.07795      5.81326      9.38791        -0.000754     -0.047717     -0.035317
      1.58236      3.90840      9.53375        -0.001797     -0.035133     -0.009229
      0.08059      2.00345      9.61653        -0.005157      0.028472      0.001783
      1.57607      9.80160     11.20818         0.004938     -0.048999     -0.195730
      0.07572      7.85805     11.24874         0.000412     -0.004436     -0.206494
      1.58109      5.87932     11.28160        -0.006767     -0.025944     -0.108783
      0.07893      3.90360     11.39964         0.000367     -0.021051     -0.274988
      1.58364      1.92911     11.44415        -0.002979      0.036525     -0.290991
 -----------------------------------------------------------------------------------
    total drift:                                0.029423      0.013326      0.111259

 magnetization (x)

# of ion       s       p       d       f       tot
--------------------------------------------------
    1       -0.007  -0.117  -0.001   0.000  -0.125
    2        0.018   0.219   0.002   0.000   0.238
    3       -0.019  -0.246  -0.002   0.000  -0.267
    4        0.007   0.077   0.001   0.000   0.084
    5       -0.020  -0.264  -0.002   0.000  -0.286
    6       -0.020  -0.249  -0.002   0.000  -0.271
    7        0.006   0.074   0.001   0.000   0.080
    8       -0.019  -0.278  -0.002   0.000  -0.299
    9        0.018   0.272   0.002   0.000   0.293
   10       -0.020  -0.276  -0.003   0.000  -0.298
   11       -0.006  -0.097  -0.001   0.000  -0.104
   12       -0.019  -0.272  -0.002   0.000  -0.293
   13        0.020   0.283   0.003   0.000   0.305
   14        0.020   0.280   0.003   0.000   0.302
   15        0.020   0.291   0.002   0.000   0.313
   16        0.020   0.284   0.002   0.000   0.306
   17        0.019   0.271   0.003   0.000   0.293
   18        0.020   0.278   0.003   0.000   0.300
   19        0.019   0.293   0.002   0.000   0.315
   20        0.020   0.337   0.003   0.000   0.360
   21        0.020   0.276   0.003   0.000   0.298
   22        0.020   0.324   0.003   0.000   0.348
   23        0.019   0.247   0.002   0.000   0.268
   24        0.017   0.239   0.002   0.000   0.258
   25       -0.000  -0.001   0.000   0.000  -0.001
   26        0.001   0.000   0.000   0.000   0.001
   27        0.002   0.002   0.000   0.000   0.005
   28        0.000  -0.000   0.000   0.000   0.000
   29        0.003   0.002   0.000   0.000   0.005
   30        0.000   0.000   0.000   0.000   0.000
   31        0.001   0.001   0.000   0.000   0.002
   32        0.001   0.001   0.000   0.000   0.002
   33       -0.004  -0.001   0.000   0.000  -0.005
   34        0.008   0.003   0.000   0.000   0.011
   35       -0.002  -0.001   0.000   0.000  -0.002
   36       -0.006  -0.002   0.000   0.000  -0.008
   37        0.015   0.014   4.087   0.000   4.117
   38       -0.016  -0.012  -4.183  -0.000  -4.211
   39        0.016   0.011   4.137   0.000   4.164
   40       -0.017  -0.014  -4.179  -0.000  -4.210
   41       -0.017  -0.014  -4.176  -0.000  -4.208
   42       -0.016  -0.014  -4.174  -0.000  -4.204
   43        0.017   0.013   4.185   0.001   4.215
   44        0.017   0.014   4.205   0.000   4.236
   45        0.017   0.014   4.207   0.001   4.239
   46        0.017   0.013   4.199   0.000   4.229
   47        0.017   0.017   4.183   0.001   4.218
   48        0.017   0.013   4.198   0.000   4.227
   49       -0.000   0.001  -0.000   0.000   0.000
   50        0.001  -0.000  -0.003   0.000  -0.002
   51       -0.000   0.001  -0.001   0.000  -0.000
   52       -0.002   0.000   0.002   0.000   0.001
   53       -0.000   0.000   0.001  -0.000   0.001
   54       -0.002   0.000   0.002  -0.000   0.000
   55        0.001  -0.001   0.002   0.000   0.002
   56        0.005   0.002  -0.012  -0.000  -0.006
   57       -0.000  -0.002  -0.024  -0.000  -0.027
   58        0.001  -0.002  -0.017  -0.000  -0.019
   59       -0.000  -0.002  -0.021  -0.000  -0.023
   60        0.002   0.006  -0.010   0.000  -0.003
--------------------------------------------------
tot          0.225   2.309  16.627   0.002  19.162
```

For each point the relaxation's driver returned the following. Its force is the largest on a free atom, after the crystal's are taken off.

| Point | Energy (eV) | Work added back (eV) | Largest force (eV/Å) | Surface energy (J/m²) | Expected further fall (J/m²) | Electronic cycles |
| --- | --- | --- | --- | --- | --- | --- |
| 1 | −545.5394 | −0.0415 | 0.274 | 0.7948 | 0.0065 | 28 |
| 2 | −545.5887 | −0.0344 | 0.044 | 0.7876 | 0.0003 | 19 |

At the lowest point, γ = (E_slab + W − N e_crystal)/2A = (−545.5887 + (−0.0344) − 60 × (−9.17104))/(2 × 47.19) = 0.04916 eV/Å², or 0.788 J/m². PET-OMat gave 0.860. The largest force on a held atom is 0.50 eV/Å. The relaxation ends here, since a further step is expected to gain under 0.004 J/m².

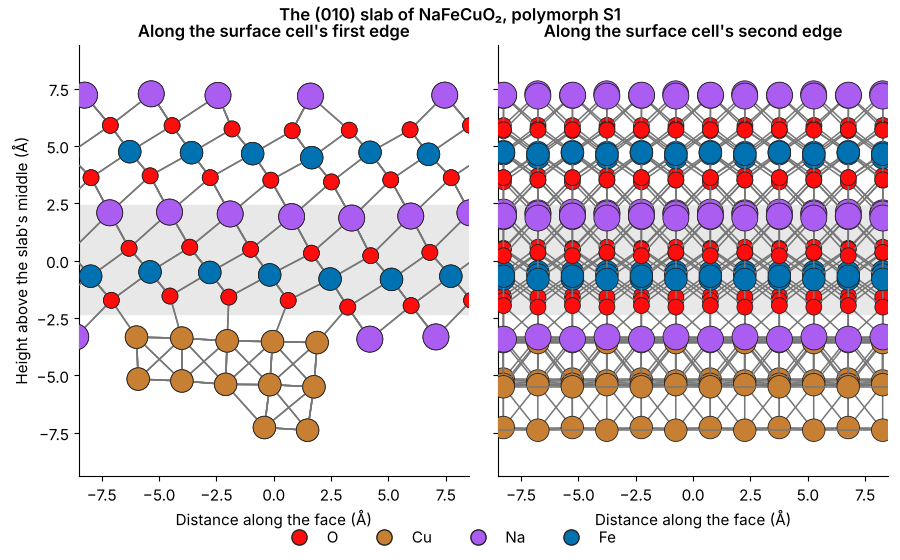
The (010) slab at its lowest point in DFT, seen edge on from two directions, with vacuum above and below. The grey band spans the atoms that were held where the crystal has them.

To test the thickness, the same cut is relaxed in PET-OMat with more repeats and a deeper skin of free atoms, in the cut's own symmetry. It returned:

| Atoms | Thickness (Å) | Energy (eV) | Crystal's energy per atom (eV) | γ (J/m²) |
| --- | --- | --- | --- | --- |
| 60 | 14.74 | −323.9533 | −5.483634 | 0.8598 |
| 120 | 29.57 | −653.0073 | −5.483634 | 0.8537 |
| 180 | 44.39 | −982.0332 | −5.483634 | 0.8524 |

Once relaxed it has Na outermost on top and Cu below. The atom that moved most is Na 33, by 1.44 Å. The atoms are numbered in the order of VASP's output. In the table x and y lie in the face and z is the height above the slab's middle, all in Å. The move is from the atom's place in the crystal, and a positive outward move is away from the middle. Neighbours are counted out to the bonds' cutoffs.

| Atom | x | y | z | Move | Outward | Neighbours in the crystal, as cut and relaxed |
| --- | --- | --- | --- | --- | --- | --- |
| O 1 | 1.574 | 11.136 | −2.025 | held |  | 6, 6, 6 |
| O 2 | 0.070 | 13.898 | −1.959 | held |  | 6, 6, 6 |
| O 3 | 0.072 | 8.540 | −1.735 | held |  | 4, 4, 4 |
| O 4 | 1.573 | 0.833 | −1.729 | held |  | 5, 5, 5 |
| O 5 | 1.572 | 5.953 | −1.589 | held |  | 4, 4, 4 |
| O 6 | 0.072 | 3.387 | −1.544 | held |  | 4, 4, 4 |
| O 7 | 0.073 | 12.137 | 0.214 | held |  | 6, 6, 6 |
| O 8 | 1.575 | 9.554 | 0.325 | held |  | 6, 6, 6 |
| O 9 | 1.576 | 14.713 | 0.359 | held |  | 6, 6, 6 |
| O 10 | 0.071 | 6.901 | 0.493 | held |  | 6, 6, 6 |
| O 11 | 0.072 | 1.606 | 0.538 | held |  | 6, 6, 6 |
| O 12 | 1.574 | 4.251 | 0.585 | held |  | 6, 6, 6 |
| O 13 | 0.071 | 10.423 | 3.431 | 0.025 | +0.010 | 6, 6, 6 |
| O 14 | 1.573 | 7.782 | 3.506 | 0.057 | +0.057 | 6, 6, 6 |
| O 15 | 1.574 | 13.009 | 3.519 | 0.043 | −0.004 | 6, 6, 6 |
| O 16 | 0.070 | 5.142 | 3.617 | 0.021 | +0.019 | 6, 6, 6 |
| O 17 | 0.070 | 15.646 | 3.615 | 0.047 | −0.047 | 6, 6, 6 |
| O 18 | 1.573 | 2.524 | 3.696 | 0.004 | +0.001 | 6, 6, 6 |
| O 19 | 0.071 | 8.715 | 5.661 | 0.103 | +0.098 | 5, 5, 5 |
| O 20 | 1.573 | 11.201 | 5.685 | 0.075 | +0.063 | 4, 3, 4 |
| O 21 | 1.573 | 6.094 | 5.740 | 0.035 | +0.025 | 6, 6, 5 |
| O 22 | 0.071 | 13.851 | 5.703 | 0.073 | −0.072 | 5, 4, 4 |
| O 23 | 0.074 | 3.481 | 5.887 | 0.013 | +0.003 | 6, 6, 6 |
| O 24 | 1.568 | 0.788 | 5.894 | 0.038 | −0.032 | 6, 6, 6 |
| Na 25 | 0.067 | 12.098 | −3.423 | 0.054 | −0.035 | 3, 3, 3 |
| Na 26 | 1.569 | 14.978 | −3.325 | 0.062 | −0.061 | 3, 3, 3 |
| Na 27 | 1.575 | 11.308 | 1.856 | held |  | 6, 6, 6 |
| Na 28 | 0.071 | 8.689 | 1.918 | held |  | 6, 6, 6 |
| Na 29 | 0.073 | 13.882 | 1.944 | held |  | 6, 6, 6 |
| Na 30 | 1.573 | 6.012 | 2.034 | held |  | 6, 6, 6 |
| Na 31 | 1.574 | 0.762 | 2.085 | held |  | 6, 6, 6 |
| Na 32 | 0.070 | 3.368 | 2.115 | held |  | 6, 6, 6 |
| Na 33 | 1.575 | 9.508 | 7.171 | 1.445 | +0.097 | 3, 3, 3 |
| Na 34 | 0.069 | 5.480 | 7.201 | 0.122 | +0.013 | 3, 3, 3 |
| Na 35 | 1.583 | 2.571 | 7.270 | 0.122 | −0.097 | 3, 3, 3 |
| Na 36 | 0.060 | 15.363 | 7.213 | 0.241 | −0.156 | 3, 3, 3 |
| Fe 37 | 1.573 | 13.043 | −0.819 | held |  | 6, 6, 6 |
| Fe 38 | 0.072 | 10.366 | −0.802 | held |  | 6, 6, 6 |
| Fe 39 | 0.072 | 15.628 | −0.678 | held |  | 6, 6, 6 |
| Fe 40 | 1.575 | 7.733 | −0.622 | held |  | 6, 6, 6 |
| Fe 41 | 0.071 | 5.124 | −0.515 | held |  | 6, 6, 6 |
| Fe 42 | 1.576 | 2.519 | −0.493 | held |  | 6, 6, 6 |
| Fe 43 | 1.574 | 9.566 | 4.488 | 0.031 | −0.024 | 6, 6, 6 |
| Fe 44 | 0.070 | 6.991 | 4.663 | 0.117 | +0.107 | 6, 6, 6 |
| Fe 45 | 0.070 | 12.108 | 4.720 | 0.146 | +0.144 | 6, 6, 6 |
| Fe 46 | 1.573 | 4.328 | 4.705 | 0.019 | +0.003 | 6, 6, 6 |
| Fe 47 | 1.573 | 14.654 | 4.635 | 0.108 | −0.067 | 6, 6, 6 |
| Fe 48 | 0.070 | 1.635 | 4.747 | 0.049 | −0.034 | 6, 6, 6 |
| Cu 49 | 1.578 | 9.385 | −7.390 | 0.177 | +0.022 | 8, 7, 7 |
| Cu 50 | 0.076 | 7.504 | −7.273 | 0.228 | −0.048 | 9, 8, 8 |
| Cu 51 | 0.075 | 9.664 | −5.499 | 0.070 | +0.032 | 10, 10, 10 |
| Cu 52 | 1.579 | 7.738 | −5.406 | 0.068 | −0.022 | 13, 13, 13 |
| Cu 53 | 0.078 | 5.813 | −5.391 | 0.096 | +0.058 | 11, 11, 11 |
| Cu 54 | 1.582 | 3.908 | −5.245 | 0.131 | +0.015 | 10, 10, 10 |
| Cu 55 | 0.081 | 2.003 | −5.162 | 0.123 | +0.004 | 7, 7, 7 |
| Cu 56 | 1.576 | 9.802 | −3.571 | 0.029 | +0.028 | 8, 8, 8 |
| Cu 57 | 0.076 | 7.858 | −3.530 | 0.009 | −0.001 | 11, 11, 11 |
| Cu 58 | 1.581 | 5.879 | −3.497 | 0.020 | +0.019 | 11, 11, 11 |
| Cu 59 | 0.079 | 3.904 | −3.379 | 0.009 | +0.004 | 11, 11, 11 |
| Cu 60 | 1.584 | 1.929 | −3.335 | 0.038 | +0.031 | 8, 8, 8 |

These are the cut slab's bonds that have an atom within 2 Å of the outermost ones, with the same pairs of atoms after relaxing.

| Bond | Count | Mean and range as cut (Å) | Relaxed (Å) |
| --- | --- | --- | --- |
| Cu–Cu | 31 | 2.598 (2.39 to 3.01) | 2.589 (2.41 to 3.01) |
| Fe–O | 18 | 2.064 (2.01 to 2.15) | 2.061 (1.99 to 2.22) |
| Na–O | 12 | 2.280 (2.22 to 2.38) | 2.372 (2.14 to 3.70) |

No surface stress is taken from this slab, since a held atom is under more than 0.5 eV/Å or has lost a neighbour.

By Tersoff and Hamann's rule, an STM's current follows the density of the states between the Fermi level and the bias, at the tip. The tip is set to follow the density that those states have on average 2.5 Å above the outermost atom, or 8 times their largest near 5 Å if that is more. From VASP's partial densities the program returned:

| States | Window on the slab's zero (eV) | Levels in it | Density followed (e/Å³) | Lowest and highest tip (Å) | Corrugation (Å) |
| --- | --- | --- | --- | --- | --- |
| filled | 0.44 to 0.94 | 43 | 2.38e−03 | 1.63 and 2.93 | at least 1.30 |
| empty | 0.94 to 1.44 | 87 | 2.02e−03 | 1.85 and 2.82 | at least 0.97 |

The tip is kept between −2.0 and 5 Å. An image that rests on few levels depends on the k-mesh.

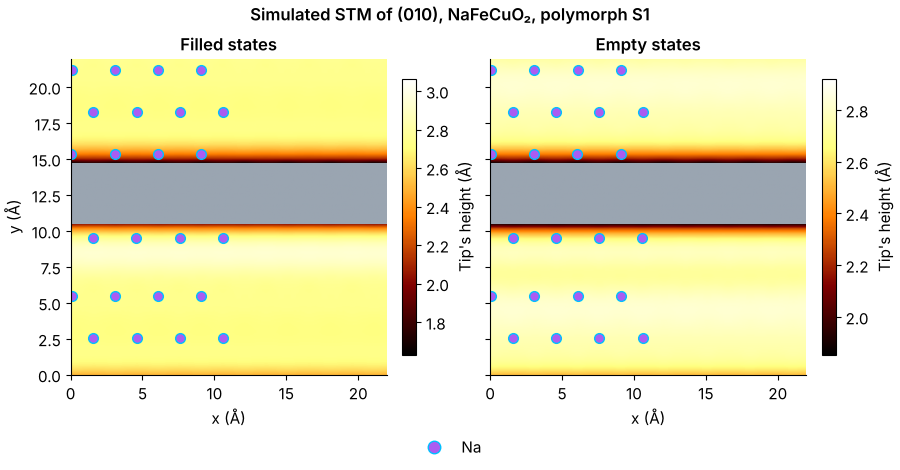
The (010) slab's upper side in a simulated constant-current STM, from its filled and empty states within 0.5 eV of the Fermi level. Heights are from the outermost atom, and the atoms within 1.2 Å of that are marked in the left half. In the grey areas the tip came within 1.5 Å of an atom, or within 0.15 Å of its lowest allowed height, before it reached that current, and gaps of under about 1 Å between such areas are grey too.

#### The (001) face

The slab has 60 atoms in 1 repeat of the crystal, and as cut is 17.3 Å thick between its outermost atoms, with 14.8 Å of vacuum. Its surface cell is 3.006 by 15.359 Å at 95.6°, with an area of 45.95 Å², and its k-mesh is 11×2×1. The cut breaks 6 Na–O bonds and 4 Fe–O bonds in each surface cell. For speed the projectors are applied in real space, here and in the crystal's run. Its two sides differ, so a dipole correction is applied, and the energy is the mean of the two. The 27 atoms nearest the middle are held.

The crystal itself is calculated first, in a cell with the same surface vectors and a 11×2×3 mesh, so that errors of the mesh cancel. VASP printed:

```
  FREE ENERGIE OF THE ION-ELECTRON SYSTEM (eV)
  ---------------------------------------------------
  free  energy   TOTEN  =      -550.28911844 eV

  energy  without entropy=     -550.23931497  energy(sigma->0) =     -550.26421670

 POSITION                                       TOTAL-FORCE (eV/Angst)
 -----------------------------------------------------------------------------------
      0.05379     10.73820     13.39501        -0.000036      0.028847     -0.005844
      1.55754      8.69513      8.37333         0.001875      0.023667      0.030775
      0.05334      6.44496      8.78701         0.014675      0.402222      0.120989
      0.03773     -2.19774     13.01328        -0.002551     -0.266829     -0.056126
      1.55696     11.27663     10.84454        -0.000491      0.030804      0.033330
      1.55868      7.45139     13.52132        -0.002748     -0.236097      0.008191
      0.05420      5.06440     13.71992         0.004476      0.509020      0.103127
      1.54202     -1.71746     10.40260        -0.000247     -0.255785     -0.015594
      1.55829     13.89440      0.66781        -0.000208      0.050565     -0.028848
      0.05477      8.14016     10.96707         0.002518     -0.033854      0.077285
      1.55906      5.86460     11.28697        -0.001704      0.445215      0.218038
      1.54117      1.01353      0.37639        -0.000645     -0.282087     -0.054351
      1.55834     12.39685      5.64796        -0.001285      0.032539      0.019070
      0.05659     10.46509      0.76327        -0.006603      0.094305     -0.240857
      1.55651      8.01765      0.99066         0.003082      0.325927     -0.072122
      1.54338     -0.56217      5.41146        -0.003124     -0.452046     -0.134304
      0.05603     13.12884      3.14428        -0.000472      0.060940     -0.013296
      0.05579      9.17736      5.75986        -0.001442     -0.031605     -0.052321
      1.55919      6.93229      6.24202        -0.003228      0.495826      0.033951
      0.04089      0.22307      2.90870         0.000233     -0.351385     -0.171307
      0.05442     11.77576      8.24046        -0.000807      0.020811      0.032405
      1.55947      9.69774      3.22713        -0.008256     -0.246831      0.152827
      0.05450      7.28220      3.65349        -0.001077      0.366769      0.120163
      0.03816     -1.24073      7.87758         0.001212     -0.210758     -0.007032
      0.05497      8.74635     14.71541        -0.013608      0.010552      0.021446
      1.53847     -0.95952     14.17622         0.009234      0.189514      0.063156
      0.05123      3.07683     14.83455         0.010219     -0.142381     -0.022980
      1.55677      9.40959     12.19511        -0.000152      0.029075     -0.035623
      0.04073     -0.47256     11.49784         0.004956      0.199838      0.020565
      0.05395      9.97373      9.61066        -0.013014     -0.018476     -0.001407
      1.53907      0.07535      8.84332         0.009877      0.163636      0.037703
      1.55811     10.51196      6.98559        -0.014365     -0.012789     -0.001761
      1.55380      6.13685      2.33189         0.021508     -0.133127     -0.029225
      0.05576     11.08897      4.43063         0.011886     -0.024091     -0.018773
      1.55992     11.79960      1.95482        -0.005871     -0.027954      0.007753
      0.03448      2.17944      1.65938         0.006540      0.170979      0.078376
     -1.44901     11.58309     14.49081        -0.001117      0.096549      0.031479
      1.55820      7.28544      9.85285        -0.007831     -0.187436     -0.172903
      0.05363     12.14705     11.91151         0.002017      0.109081     -0.015039
      1.55775      5.86362     14.85084         0.000822     -0.192473      0.226320
     -1.44905     12.64633      9.31883         0.000934      0.104447     -0.006964
      0.05678      6.67340     12.38490        -0.008751     -0.155515     -0.270584
      0.05453     13.23687      6.78522        -0.002308      0.117391     -0.001231
      0.05442      8.91647      2.09690         0.007618     -0.119317     -0.021331
     -1.44765     13.92763      4.29240         0.000582      0.180396      0.085765
      0.05600      7.81548      7.29535        -0.006123     -0.234989     -0.061312
      0.05581     14.68335      1.79506        -0.000279      0.132791      0.075638
      1.55853      8.28165      4.69782        -0.000630     -0.104699     -0.002060
      0.05635      4.59396      8.40156        -0.007253     -0.125739     -0.002893
      1.55729      1.99241     11.86923        -0.000523      0.018967     -0.051306
      0.05526      3.80851     12.25341        -0.002253     -0.274085     -0.119522
      0.05454      2.38470     10.01044        -0.001869     -0.009695      0.056362
      1.55782      4.21437     10.34120         0.001769     -0.264290     -0.049252
      1.55437      1.20698      6.10514         0.001730      0.182588      0.049213
      1.55853      2.76069      8.08684        -0.000282     -0.041145      0.034293
      0.05205      1.63058      4.22298         0.000402      0.212164      0.119768
      0.05342      3.14016      6.18420         0.000489     -0.019046     -0.071514
      1.55693      5.02236      6.47361         0.000443     -0.191741     -0.047973
      1.55556      3.57022      4.30505        -0.001804      0.027077     -0.001131
      0.05252      5.48607      4.58015         0.003860     -0.186240     -0.001203
 -----------------------------------------------------------------------------------
    total drift:                               -0.000009      0.031528      0.000279
```

Its 60 atoms have −550.2642 eV, or −9.17107 eV each, and its largest force is 0.519 eV/Å. Those leftover forces are taken off the slab's, and the work that they do is added back to its energy, so that only the face moves the atoms.

The slab's point 1:

```
       N       E                     dE             d eps       ncg     rms          rms(c)
DAV:   1    -0.544262866394E+03   -0.54426E+03   -0.15811E+01 30210   0.594E+01    0.140E+01
DAV:   2    -0.543135256555E+03    0.11276E+01   -0.93388E+00 29985   0.560E+01    0.553E+00
DAV:   3    -0.543023404633E+03    0.11185E+00   -0.18839E+00 32790   0.167E+01    0.466E+00
DAV:   4    -0.543017323071E+03    0.60816E-02   -0.62363E-01 30720   0.987E+00    0.390E+00
DAV:   5    -0.542984526736E+03    0.32796E-01   -0.46170E-01 31515   0.713E+00    0.337E+00
DAV:   6    -0.542992610758E+03   -0.80840E-02   -0.17568E-01 30915   0.529E+00    0.233E+00
DAV:   7    -0.542952496035E+03    0.40115E-01   -0.33935E-01 28800   0.510E+00    0.111E+00
DAV:   8    -0.542980368206E+03   -0.27872E-01   -0.10797E-01 30855   0.246E+00    0.767E-01
DAV:   9    -0.543008456262E+03   -0.28088E-01   -0.40025E-02 31215   0.154E+00    0.617E-01
DAV:  10    -0.543001408941E+03    0.70473E-02   -0.11326E-02 32190   0.910E-01    0.489E-01
DAV:  11    -0.542993758218E+03    0.76507E-02   -0.81137E-03 31695   0.856E-01    0.302E-01
DAV:  12    -0.542988585686E+03    0.51725E-02   -0.54909E-03 32115   0.592E-01    0.210E-01
DAV:  13    -0.542984440643E+03    0.41450E-02   -0.23321E-03 30825   0.369E-01    0.152E-01
DAV:  14    -0.542982060489E+03    0.23802E-02   -0.14673E-03 30420   0.338E-01    0.833E-02
DAV:  15    -0.542981955993E+03    0.10450E-03   -0.53361E-04 28605   0.210E-01    0.688E-02
DAV:  16    -0.542982139760E+03   -0.18377E-03   -0.22393E-04 22455   0.126E-01    0.542E-02
DAV:  17    -0.542982383258E+03   -0.24350E-03   -0.22458E-04 23730   0.107E-01    0.438E-02
DAV:  18    -0.542982635773E+03   -0.25252E-03   -0.14024E-04 19020   0.947E-02    0.382E-02
DAV:  19    -0.542982792792E+03   -0.15702E-03   -0.22972E-04 21315   0.128E-01    0.337E-02
DAV:  20    -0.542983000226E+03   -0.20743E-03   -0.41795E-04 26070   0.171E-01    0.257E-02
DAV:  21    -0.542983068593E+03   -0.68367E-04   -0.29074E-04 22875   0.138E-01    0.224E-02
DAV:  22    -0.542983116627E+03   -0.48035E-04   -0.13055E-04 20085   0.758E-02    0.176E-02
DAV:  23    -0.542983174485E+03   -0.57858E-04   -0.86011E-05 17700   0.757E-02    0.125E-02
DAV:  24    -0.542983188610E+03   -0.14125E-04   -0.77103E-05 16890   0.652E-02
   1 F= -.54298319E+03 E0= -.54296042E+03  d E =-.455413E-01  mag=    18.1083

  FREE ENERGIE OF THE ION-ELECTRON SYSTEM (eV)
  ---------------------------------------------------
  free  energy   TOTEN  =      -542.98318861 eV

  energy  without entropy=     -542.93764731  energy(sigma->0) =     -542.96041796

 dipolmoment           0.000000      0.000000     -0.032186 electrons x Angstroem

 POSITION                                       TOTAL-FORCE (eV/Angst)
 -----------------------------------------------------------------------------------
      1.56193     13.91409      8.57413        -0.005134      0.162889      0.236618
      1.55333      8.09514      8.65226         0.006897      0.308134      0.235729
      0.04347      0.19629     10.70324         0.000302     -0.407811     -0.083261
      0.05733     13.06303     10.97575        -0.001163      0.134126     -0.194348
      1.55846      9.70869     10.95417        -0.007136     -0.450145     -0.251992
      0.05396      7.18668     11.56503        -0.004842      0.538325     -0.158196
      0.05589     14.72512     13.21415         0.002073     -0.283320     -0.146562
      1.55834     12.39685     13.45064        -0.000877      0.141678      0.047111
      0.05579      9.17736     13.56255        -0.003691     -0.103201     -0.342223
      1.55919      6.93229     14.04471        -0.004645      0.218958      0.156195
      1.55654     14.04656     15.68026        -0.000028     -0.023642     -0.062764
      0.05442     11.77576     16.04314        -0.000600      0.056414     -0.066188
      1.55754      8.69513     16.17602         0.002460     -0.107450     -0.092758
      0.05334      6.44496     16.58969         0.014706      0.124175     -0.019939
      0.05453     13.56983     18.20529        -0.001947     -0.092341     -0.255938
      1.55696     11.27663     18.64723        -0.001730      0.130959      0.169644
      0.05477      8.14016     18.76976         0.005978     -0.257126     -0.186719
      1.55906      5.86460     19.08966         0.000605      0.204853      0.113829
      1.55558     13.13419     20.76521        -0.002489     -0.104086      0.104571
      0.05321     10.71742     21.25543        -0.001452      0.191367      0.073936
      1.56046      7.52851     21.28981        -0.005995     -0.456557      0.258085
      0.05369      5.10699     21.56853         0.011000      0.608072      0.287727
      0.04528     12.30819     23.54487         0.019927      0.076127     -0.007232
      0.05833      6.71592     23.69210        -0.008309     -0.395194     -0.239796
      0.05175      7.62858      7.11982        -0.006910      0.100410     -0.026185
      1.56012     11.87251      9.57111        -0.017832      0.077055      0.076922
      1.55181      6.33523     10.07031         0.022909     -0.230457      0.154519
      0.05584     11.07546     12.18848         0.015557      0.076713      0.060892
      1.55811     10.51196     14.78828        -0.001949      0.044370     -0.030126
      1.53907      0.07535     16.64600         0.007522     -0.024040      0.012050
      0.05395      9.97373     17.41335        -0.005771      0.052394      0.083767
      1.55911     14.81473     19.30052        -0.012705      0.045695     -0.014854
      1.55683      9.42588     20.01963         0.001671      0.051245      0.023457
      0.05124     14.12965     22.14172         0.012684     -0.004011     -0.134191
      0.05715      8.72590     22.65942         0.005204      0.087375     -0.079241
      1.54883     12.85980     25.04299         0.002828     -0.192177     -0.043071
      0.05866     14.54963      9.54962        -0.001143     -0.195553      0.155459
      0.05184      8.93151      9.73820        -0.000080      0.158490      0.066443
      1.55928     13.93025     12.06448        -0.001429      0.147366      0.234420
      1.55758      8.30632     12.44441         0.001306     -0.190025      0.325960
      0.05453     13.23687     14.58791         0.000327     -0.052250     -0.130205
      0.05600      7.81548     15.09803        -0.004680     -0.106337     -0.230988
      1.55682     12.64633     17.12152         0.000427      0.029806      0.451388
      1.55820      7.28544     17.65554        -0.009779      0.068033      0.410489
      0.05285     12.13618     19.76830        -0.002344      0.040327     -0.145451
      0.05802      6.66305     20.23173        -0.011719     -0.029467     -0.300870
      1.55279     11.59391     22.38796        -0.006918     -0.111668     -0.068008
      1.56037      6.04511     22.74357         0.011572      0.330752     -0.359947
      0.05193      1.65186     11.87900         0.001330      0.217055      0.024273
      1.55607      3.54996     12.15314        -0.001994      0.003480     -0.036829
      0.05292      5.45798     12.39821        -0.000900     -0.276218     -0.058379
      1.55437      1.20698     13.90783         0.002398      0.082131     -0.373145
      0.05342      3.14016     13.98689         0.001426     -0.146549     -0.003968
      1.55693      5.02236     14.27630        -0.000680      0.049169      0.139817
      1.55853      2.76069     15.88953        -0.002755     -0.004848     -0.001877
      0.05635      4.59396     16.20425        -0.009055     -0.033804      0.005421
      0.05454      2.38470     17.81313        -0.003405      0.090762     -0.172668
      1.55782      4.21437     18.14389         0.003201     -0.018787      0.439370
      1.55684      2.05134     19.61175         0.002472     -0.055655      0.027693
      0.05508      3.78149     20.24845        -0.004691     -0.295986     -0.057866
 -----------------------------------------------------------------------------------
    total drift:                                0.024460      0.001212      0.018032
```

The slab's point 2, which is its lowest:

```
       N       E                     dE             d eps       ncg     rms          rms(c)
DAV:   1    -0.521278692659E+03   -0.52128E+03   -0.97574E+02 28035   0.453E+02    0.164E+01
DAV:   2    -0.541144411501E+03   -0.19866E+02   -0.19367E+02 31815   0.556E+01    0.691E+00
DAV:   3    -0.542792073073E+03   -0.16477E+01   -0.14662E+01 33075   0.212E+01    0.427E+00
DAV:   4    -0.543035323593E+03   -0.24325E+00   -0.21648E+00 32655   0.805E+00    0.289E+00
DAV:   5    -0.543077152351E+03   -0.41829E-01   -0.50308E-01 33075   0.482E+00    0.173E+00
DAV:   6    -0.543084170917E+03   -0.70186E-02   -0.16270E-01 32625   0.271E+00    0.126E+00
DAV:   7    -0.543085336089E+03   -0.11652E-02   -0.74783E-02 32415   0.203E+00    0.677E-01
DAV:   8    -0.543088857332E+03   -0.35212E-02   -0.35026E-02 32325   0.141E+00    0.345E-01
DAV:   9    -0.543090717501E+03   -0.18602E-02   -0.12100E-02 32760   0.683E-01    0.256E-01
DAV:  10    -0.543091288412E+03   -0.57091E-03   -0.35542E-03 32520   0.387E-01    0.198E-01
DAV:  11    -0.543091867828E+03   -0.57942E-03   -0.15630E-03 31980   0.318E-01    0.140E-01
DAV:  12    -0.543092312435E+03   -0.44461E-03   -0.77992E-04 31275   0.203E-01    0.913E-02
DAV:  13    -0.543092598835E+03   -0.28640E-03   -0.34080E-04 27795   0.154E-01    0.736E-02
DAV:  14    -0.543092941706E+03   -0.34287E-03   -0.30583E-04 25665   0.146E-01    0.583E-02
DAV:  15    -0.543093237049E+03   -0.29534E-03   -0.16754E-04 21210   0.104E-01    0.513E-02
DAV:  16    -0.543093618655E+03   -0.38161E-03   -0.17742E-04 21165   0.117E-01    0.443E-02
DAV:  17    -0.543094097422E+03   -0.47877E-03   -0.43037E-04 25395   0.172E-01    0.365E-02
DAV:  18    -0.543094311693E+03   -0.21427E-03   -0.29608E-04 21495   0.152E-01    0.309E-02
DAV:  19    -0.543094406555E+03   -0.94863E-04   -0.28898E-04 23835   0.135E-01    0.238E-02
DAV:  20    -0.543094427153E+03   -0.20598E-04   -0.15367E-04 18615   0.949E-02    0.168E-02
DAV:  21    -0.543094431929E+03   -0.47754E-05   -0.89923E-05 17730   0.771E-02
   1 F= -.54309443E+03 E0= -.54307730E+03  d E =-.342561E-01  mag=    18.0306

  FREE ENERGIE OF THE ION-ELECTRON SYSTEM (eV)
  ---------------------------------------------------
  free  energy   TOTEN  =      -543.09443193 eV

  energy  without entropy=     -543.06017578  energy(sigma->0) =     -543.07730386

 dipolmoment           0.000000      0.000000     -0.011737 electrons x Angstroem

 POSITION                                       TOTAL-FORCE (eV/Angst)
 -----------------------------------------------------------------------------------
      1.55569     13.90730      8.63314         0.001413      0.046542     -0.025873
      1.54576      8.06963      8.75234         0.004597      0.235950     -0.136646
      0.03963      0.17720     10.74562         0.001492     -0.323847     -0.130253
      0.05280     13.05169     10.99348         0.000530      0.055716      0.014748
      1.55431      9.72230     10.95103        -0.004875     -0.259093      0.216384
      0.05233      7.20967     11.55482        -0.000079      0.284535      0.156411
      0.05589     14.72512     13.21415        -0.007081     -0.301541      0.064990
      1.55834     12.39685     13.45064        -0.005667      0.072855      0.201680
      0.05579      9.17736     13.56255        -0.007073     -0.058867     -0.212861
      1.55919      6.93229     14.04471        -0.005014      0.230987      0.187410
      1.55654     14.04656     15.68026         0.000916     -0.052962     -0.063478
      0.05442     11.77576     16.04314         0.000330      0.044832     -0.064740
      1.55754      8.69513     16.17602         0.003547     -0.093247     -0.090016
      0.05334      6.44496     16.58969         0.015727      0.172926     -0.005178
      0.05453     13.56983     18.20529         0.002112     -0.111856     -0.317784
      1.55696     11.27663     18.64723         0.004553      0.087132      0.133278
      0.05477      8.14016     18.76976         0.015163     -0.144829     -0.193760
      1.55906      5.86460     19.08966         0.015724      0.293502     -0.029882
      1.55923     13.14294     20.75288        -0.001491     -0.252101     -0.075069
      0.05675     10.72432     21.26026         0.000487      0.105327     -0.045098
      1.56582      7.52751     21.29774        -0.000340     -0.221131     -0.062183
      0.06062      5.10926     21.51978         0.004652      0.422878     -0.027064
      0.06344     12.34999     23.53040        -0.010051     -0.195450     -0.094220
      0.06618      6.58869     23.66877        -0.003466      0.127021     -0.259131
      0.04165      7.70575      7.19144        -0.001613      0.069775     -0.006498
      1.54851     11.87463      9.62232         0.015336     -0.042079      0.001001
      1.55157      6.27977     10.12789         0.004903     -0.078157     -0.020106
      0.05518     11.08802     12.21376        -0.002877     -0.027198     -0.030626
      1.55811     10.51196     14.78828        -0.001073      0.039607     -0.007549
      1.53907      0.07535     16.64600         0.008527     -0.002148      0.012823
      0.05395      9.97373     17.41335        -0.004427      0.044838      0.081970
      1.55911     14.81473     19.30052        -0.010445      0.074836     -0.052354
      1.55954      9.43540     20.03529        -0.002915      0.012516     -0.023109
      0.05683     14.08348     22.10070         0.007843      0.187146      0.021802
      0.07358      8.70242     22.65951        -0.017925      0.003287      0.045527
      1.56721     12.65980     25.06627        -0.014270     -0.082243      0.048635
      0.05287     14.51780      9.60172        -0.008288      0.114970      0.027195
      0.04581      8.95155      9.79210         0.006087     -0.037465     -0.046925
      1.55714     13.92686     12.09256         0.003108      0.169532      0.044251
      1.55685      8.29832     12.46732        -0.001872     -0.096997     -0.028161
      0.05453     13.23687     14.58791         0.000603     -0.009349     -0.036766
      0.05600      7.81548     15.09803        -0.003997     -0.120708     -0.157149
      1.55682     12.64633     17.12152         0.001798      0.062179      0.400314
      1.55820      7.28544     17.65554        -0.007867      0.020387      0.298372
      0.05418     12.13982     19.75519         0.005911      0.110340     -0.002812
      0.06035      6.67281     20.20311        -0.013234     -0.161847     -0.180175
      1.56228     11.57520     22.38286         0.010487     -0.000018      0.124405
      1.56870      6.03951     22.65678         0.001121     -0.181316      0.361299
      0.05173      1.66823     11.86397        -0.000323      0.192843      0.103546
      1.55547      3.55281     12.14601        -0.001292      0.024238      0.003194
      0.05153      5.45715     12.38748         0.005019     -0.168086      0.004071
      1.55437      1.20698     13.90783         0.002873      0.118139     -0.387039
      0.05342      3.14016     13.98689         0.000894     -0.132339     -0.035809
      1.55693      5.02236     14.27630        -0.002328      0.018565      0.107895
      1.55853      2.76069     15.88953        -0.001770     -0.002849     -0.000112
      0.05635      4.59396     16.20425        -0.008160     -0.052778     -0.001764
      0.05454      2.38470     17.81313        -0.001246      0.079157     -0.149367
      1.55782      4.21437     18.14389         0.004586     -0.061611      0.440934
      1.55732      2.02263     19.61022         0.001897     -0.021633     -0.021578
      0.05518      3.74176     20.24973        -0.001177     -0.228816     -0.080998
 -----------------------------------------------------------------------------------
    total drift:                               -0.033417     -0.043259     -0.029491

 magnetization (x)

# of ion       s       p       d       f       tot
--------------------------------------------------
    1        0.016   0.341   0.003   0.000   0.360
    2        0.009   0.104   0.003   0.000   0.115
    3        0.018   0.208   0.002   0.000   0.228
    4        0.021   0.293   0.003   0.000   0.316
    5        0.003   0.003   0.001   0.000   0.007
    6       -0.014  -0.174  -0.001   0.000  -0.189
    7        0.021   0.255   0.002   0.000   0.278
    8        0.020   0.281   0.002   0.000   0.303
    9       -0.019  -0.275  -0.002   0.000  -0.297
   10       -0.019  -0.237  -0.002   0.000  -0.258
   11        0.020   0.295   0.003   0.000   0.318
   12        0.020   0.280   0.003   0.000   0.303
   13       -0.019  -0.277  -0.003   0.000  -0.299
   14       -0.021  -0.246  -0.003   0.000  -0.269
   15        0.019   0.265   0.002   0.000   0.286
   16        0.019   0.273   0.003   0.000   0.295
   17       -0.019  -0.279  -0.002   0.000  -0.301
   18       -0.020  -0.243  -0.002   0.000  -0.265
   19        0.016   0.220   0.002   0.000   0.237
   20        0.016   0.202   0.002   0.000   0.220
   21       -0.005  -0.076  -0.001   0.000  -0.082
   22        0.006  -0.004   0.001   0.000   0.002
   23        0.013   0.125   0.003   0.000   0.141
   24        0.016   0.332   0.003   0.000   0.350
   25       -0.013  -0.003   0.000   0.000  -0.016
   26       -0.002  -0.003   0.000   0.000  -0.005
   27       -0.003  -0.002   0.000   0.000  -0.005
   28        0.002   0.002   0.000   0.000   0.004
   29        0.000   0.000   0.000   0.000   0.000
   30        0.002   0.001   0.000   0.000   0.004
   31        0.000   0.000   0.000   0.000   0.000
   32        0.002   0.002   0.000   0.000   0.004
   33        0.001   0.001   0.000   0.000   0.002
   34        0.004   0.001   0.000   0.000   0.005
   35       -0.004  -0.004   0.000   0.000  -0.008
   36        0.018   0.004   0.000   0.000   0.023
   37        0.025   0.038   4.102   0.001   4.166
   38        0.010   0.009   3.689  -0.000   3.707
   39        0.017   0.011   4.187   0.000   4.216
   40       -0.016  -0.012  -4.187  -0.000  -4.216
   41        0.017   0.013   4.196   0.000   4.227
   42       -0.017  -0.014  -4.187  -0.000  -4.218
   43        0.017   0.013   4.195   0.000   4.226
   44       -0.017  -0.014  -4.184  -0.000  -4.216
   45        0.016   0.011   4.184   0.000   4.211
   46       -0.016  -0.014  -4.176   0.000  -4.207
   47        0.012   0.012   3.745   0.000   3.769
   48        0.024   0.039   4.094   0.000   4.157
   49        0.004   0.003   0.009   0.000   0.017
   50       -0.001   0.000  -0.001   0.000  -0.001
   51        0.001  -0.003  -0.012  -0.000  -0.014
   52        0.002   0.004   0.012   0.000   0.019
   53       -0.000  -0.001  -0.000   0.000  -0.002
   54       -0.001  -0.003  -0.013  -0.000  -0.018
   55       -0.001  -0.001   0.002  -0.000   0.000
   56       -0.003  -0.002  -0.015  -0.000  -0.020
   57       -0.001   0.000   0.001  -0.000   0.001
   58       -0.001  -0.004  -0.007  -0.000  -0.012
   59       -0.000   0.002  -0.001   0.000   0.001
   60        0.006   0.003  -0.022  -0.000  -0.012
--------------------------------------------------
tot          0.199   1.757  15.631   0.002  17.590
```

For each point the relaxation's driver returned the following. Its force is the largest on a free atom, after the crystal's are taken off.

| Point | Energy (eV) | Work added back (eV) | Largest force (eV/Å) | Surface energy (J/m²) | Expected further fall (J/m²) | Electronic cycles |
| --- | --- | --- | --- | --- | --- | --- |
| 1 | −542.9604 | −0.0929 | 0.760 | 1.2571 | 0.0250 | 24 |
| 2 | −543.0773 | −0.1255 | 0.153 | 1.2310 | 0.0017 | 21 |

At the lowest point, γ = (E_slab + W − N e_crystal)/2A = (−543.0773 + (−0.1255) − 60 × (−9.17107))/(2 × 45.95) = 0.07683 eV/Å², or 1.231 J/m². PET-OMat gave 1.163. The largest force on a held atom is 0.45 eV/Å. The relaxation ends here, since a further step is expected to gain under 0.004 J/m².

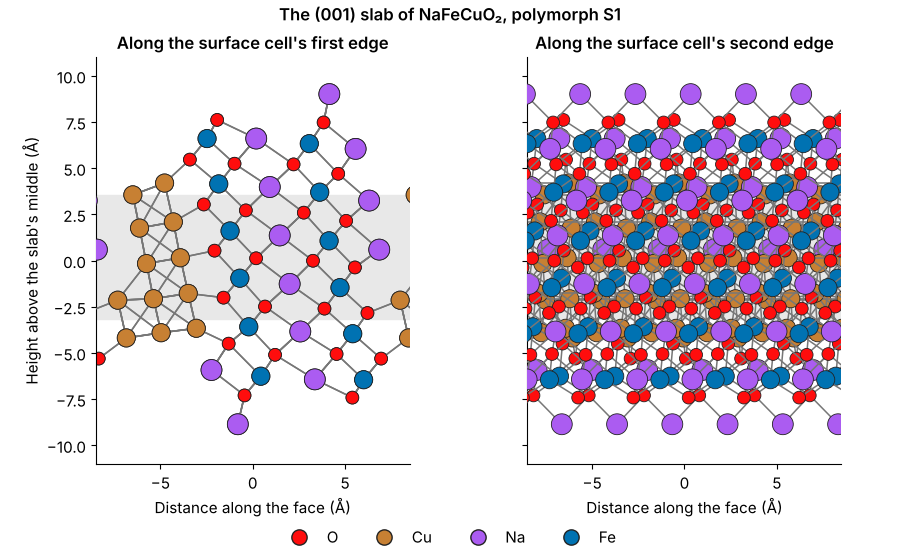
The (001) slab at its lowest point in DFT, seen edge on from two directions, with vacuum above and below. The grey band spans the atoms that were held where the crystal has them.

To test the thickness, the same cut is relaxed in PET-OMat with more repeats and a deeper skin of free atoms, in the cut's own symmetry. It returned:

| Atoms | Thickness (Å) | Energy (eV) | Crystal's energy per atom (eV) | γ (J/m²) |
| --- | --- | --- | --- | --- |
| 60 | 17.28 | −322.3074 | −5.482993 | 1.1632 |
| 120 | 32.51 | −651.4731 | −5.482993 | 1.1308 |
| 180 | 47.73 | −980.4920 | −5.482993 | 1.1239 |

Once relaxed it has Na outermost. The atom that moved most is Na 36, by 1.06 Å. The atoms are numbered in the order of VASP's output. In the table x and y lie in the face and z is the height above the slab's middle, all in Å. The move is from the atom's place in the crystal, and a positive outward move is away from the middle. Neighbours are counted out to the bonds' cutoffs.

| Atom | x | y | z | Move | Outward | Neighbours in the crystal, as cut and relaxed |
| --- | --- | --- | --- | --- | --- | --- |
| O 1 | 1.556 | 13.907 | −7.417 | 0.163 | −0.163 | 6, 3, 3 |
| O 2 | 1.546 | 8.070 | −7.297 | 0.067 | +0.041 | 6, 5, 5 |
| O 3 | 0.040 | 0.177 | −5.304 | 0.057 | −0.034 | 5, 4, 4 |
| O 4 | 0.053 | 13.052 | −5.056 | 0.090 | −0.047 | 6, 6, 6 |
| O 5 | 1.554 | 9.722 | −5.099 | 0.083 | +0.079 | 6, 6, 6 |
| O 6 | 0.052 | 7.210 | −4.495 | 0.122 | −0.099 | 6, 6, 6 |
| O 7 | 0.056 | 14.725 | −2.836 | held |  | 4, 4, 4 |
| O 8 | 1.558 | 12.397 | −2.599 | held |  | 6, 6, 6 |
| O 9 | 0.056 | 9.177 | −2.487 | held |  | 6, 6, 6 |
| O 10 | 1.559 | 6.932 | −2.005 | held |  | 4, 4, 4 |
| O 11 | 1.557 | 14.047 | −0.369 | held |  | 5, 5, 5 |
| O 12 | 0.054 | 11.776 | −0.007 | held |  | 6, 6, 6 |
| O 13 | 1.558 | 8.695 | 0.126 | held |  | 6, 6, 6 |
| O 14 | 0.053 | 6.445 | 0.540 | held |  | 4, 4, 4 |
| O 15 | 0.055 | 13.570 | 2.156 | held |  | 6, 6, 6 |
| O 16 | 1.557 | 11.277 | 2.598 | held |  | 6, 6, 6 |
| O 17 | 0.055 | 8.140 | 2.720 | held |  | 6, 6, 6 |
| O 18 | 1.559 | 5.865 | 3.040 | held |  | 4, 4, 4 |
| O 19 | 1.559 | 13.143 | 4.703 | 0.083 | −0.063 | 6, 6, 6 |
| O 20 | 0.057 | 10.724 | 5.211 | 0.064 | +0.063 | 6, 6, 6 |
| O 21 | 1.566 | 7.528 | 5.248 | 0.081 | −0.026 | 6, 6, 6 |
| O 22 | 0.061 | 5.109 | 5.470 | 0.045 | −0.003 | 5, 4, 4 |
| O 23 | 0.063 | 12.350 | 7.481 | 0.183 | +0.124 | 6, 5, 5 |
| O 24 | 0.066 | 6.589 | 7.619 | 0.138 | −0.124 | 6, 3, 3 |
| Na 25 | 0.042 | 7.706 | −8.858 | 0.841 | +0.219 | 3, 2, 2 |
| Na 26 | 1.549 | 11.875 | −6.427 | 0.155 | +0.135 | 6, 4, 4 |
| Na 27 | 1.552 | 6.280 | −5.922 | 0.143 | +0.007 | 3, 3, 3 |
| Na 28 | 0.055 | 11.088 | −3.836 | 0.020 | +0.020 | 6, 6, 6 |
| Na 29 | 1.558 | 10.512 | −1.261 | held |  | 6, 6, 6 |
| Na 30 | 1.539 | 0.075 | 0.596 | held |  | 3, 3, 3 |
| Na 31 | 0.054 | 9.974 | 1.364 | held |  | 6, 6, 6 |
| Na 32 | 1.559 | 14.815 | 3.251 | held |  | 3, 3, 3 |
| Na 33 | 1.560 | 9.435 | 3.986 | 0.046 | +0.037 | 6, 6, 6 |
| Na 34 | 0.057 | 14.083 | 6.051 | 0.273 | +0.122 | 3, 3, 3 |
| Na 35 | 0.074 | 8.702 | 6.610 | 0.149 | +0.141 | 6, 4, 4 |
| Na 36 | 1.567 | 12.660 | 9.017 | 1.059 | +0.377 | 3, 2, 2 |
| Fe 37 | 0.053 | 14.518 | −6.448 | 0.166 | −0.004 | 6, 5, 5 |
| Fe 38 | 0.046 | 8.952 | −6.258 | 0.113 | +0.107 | 6, 5, 5 |
| Fe 39 | 1.557 | 13.927 | −3.957 | 0.003 | +0.003 | 6, 6, 6 |
| Fe 40 | 1.557 | 8.298 | −3.582 | 0.037 | +0.033 | 6, 6, 6 |
| Fe 41 | 0.055 | 13.237 | −1.462 | held |  | 6, 6, 6 |
| Fe 42 | 0.056 | 7.815 | −0.952 | held |  | 6, 6, 6 |
| Fe 43 | 1.557 | 12.646 | 1.072 | held |  | 6, 6, 6 |
| Fe 44 | 1.558 | 7.285 | 1.606 | held |  | 6, 6, 6 |
| Fe 45 | 0.054 | 12.140 | 3.706 | 0.042 | +0.041 | 6, 6, 6 |
| Fe 46 | 0.060 | 6.673 | 4.153 | 0.016 | +0.016 | 6, 6, 6 |
| Fe 47 | 1.562 | 11.575 | 6.333 | 0.090 | +0.089 | 6, 5, 5 |
| Fe 48 | 1.569 | 6.040 | 6.607 | 0.176 | +0.003 | 6, 5, 5 |
| Cu 49 | 0.052 | 1.668 | −4.186 | 0.166 | +0.162 | 8, 8, 8 |
| Cu 50 | 1.555 | 3.553 | −3.904 | 0.042 | −0.038 | 10, 10, 10 |
| Cu 51 | 0.052 | 5.457 | −3.662 | 0.029 | −0.005 | 8, 8, 8 |
| Cu 52 | 1.554 | 1.207 | −2.142 | held |  | 9, 9, 9 |
| Cu 53 | 0.053 | 3.140 | −2.063 | held |  | 13, 13, 13 |
| Cu 54 | 1.557 | 5.022 | −1.773 | held |  | 11, 11, 11 |
| Cu 55 | 1.559 | 2.761 | −0.160 | held |  | 11, 11, 11 |
| Cu 56 | 0.056 | 4.594 | 0.155 | held |  | 11, 11, 11 |
| Cu 57 | 0.055 | 2.385 | 1.763 | held |  | 10, 10, 10 |
| Cu 58 | 1.558 | 4.214 | 2.094 | held |  | 11, 11, 11 |
| Cu 59 | 1.557 | 2.023 | 3.561 | 0.069 | −0.062 | 7, 7, 7 |
| Cu 60 | 0.055 | 3.742 | 4.200 | 0.205 | +0.194 | 8, 8, 8 |

These are the cut slab's bonds that have an atom within 2 Å of the outermost ones, with the same pairs of atoms after relaxing.

| Bond | Count | Mean and range as cut (Å) | Relaxed (Å) |
| --- | --- | --- | --- |
| Fe–O | 8 | 2.057 (2.04 to 2.08) | 1.964 (1.89 to 2.05) |
| Na–O | 8 | 2.351 (2.29 to 2.46) | 2.230 (2.17 to 2.34) |

The surface stress f is the face's pull on the crystal along it. VASP printed these stresses for the slab's lowest point and then for the crystal, where a negative one is tension. x and y are those of the coordinates above, in which the surface cell's edges are (3.006, 0.000) and (−1.487, 15.287) Å.

```
  Direction    XX          YY          ZZ          XY          YZ          ZX
  in kB      -9.52310    -7.01641    -8.10045    -0.11148    -2.33804    -0.32800

  Direction    XX          YY          ZZ          XY          YZ          ZX
  in kB     -11.40075   -12.66814   -13.01317    -0.08509     0.27931    -0.08081
```

With the slab's cell of 1475.0 Å³, and the 699.7 Å³ that its atoms fill in the crystal, f = −0.01 (σ_slab V_slab − σ_crystal V_crystal)/2A in N/m. So f_xx = −0.01 × (−9.523 × 1475.0 − (−11.401) × 699.7)/(2 × 45.95) = 0.66 N/m, and likewise f_yy = 0.16 and f_xy = 0.01. Its principal values are 0.16 and 0.66 N/m. A positive value means that the face would shrink, and each is the mean of the slab's two sides.

At point 1, one step from the lowest, the slab's stress was:

```
  Direction    XX          YY          ZZ          XY          YZ          ZX
  in kB     -12.24874    -9.49139   -14.12584    -0.08062    -3.14077     0.00589
```

That step changes a principal value by at most 0.44 N/m.

The error bar of this face's principal stresses, in N/m, is 0.437 for the last step. It leaves out the mesh, the thickness and the held atoms.

### What the slabs give

| Face | DFT (J/m²) | PET-OMat (J/m²) | Ratio | 2γ in DFT (meV/Å²) |
| --- | --- | --- | --- | --- |
| (0 1 −1) | 0.725 | 0.705 | 1.03 | 90.5 |
| (010) | 0.788 | 0.860 | 0.92 | 98.3 |
| (001) | 1.231 | 1.163 | 1.06 | 153.7 |

The errors of (0 1 −1) in J/m² are 0.001 for further relaxation, 0.013 for the thickness and 0.011 for the mesh, which combine as √(0.001² + 0.013² + 0.011²) = 0.017. The errors of (010) in J/m² are 0.000 for further relaxation, 0.007 for the thickness and 0.011 for the mesh, which combine as √(0.000² + 0.007² + 0.011²) = 0.013. The errors of (001) in J/m² are 0.002 for further relaxation, 0.039 for the thickness and 0.011 for the mesh, which combine as √(0.002² + 0.039² + 0.011²) = 0.041. The mesh's was found on (0 1 −1), and is taken for every face. The error bars cover further relaxation, the thickness and the mesh. They don't cover any difference between the slab's and the crystal's filling of the orbitals or the functional's own error.

The least work that parts the crystal along (0 1 −1) is that of making two faces, 2γ = 1.449 J/m². A real crack takes more.

### Result

Of the 3 faces calculated in r²SCAN+rVV10+U, the lowest is (0 1 −1) at 0.72 ± 0.02 J/m², with Na and O outermost on top and Na, O and Fe below. Its cut breaks 4 Na–O bonds and 4 Fe–O bonds in each surface cell. Making two such faces takes 2γ = 1.45 J/m², or 90 meV/Å². Next come (010) at 0.79 ± 0.01 and (001) at 1.23 ± 0.04 J/m². PET-OMat gives 0.70, 0.86 and 1.16 for these. The error bars cover further relaxation, the thickness and the mesh. They don't cover any difference between the slab's and the crystal's filling of the orbitals or the functional's own error. In PET-OMat the 10 faces run from 0.70 to 1.74 J/m².

### Limits

The faces are clean, in vacuum and at 0 K, and have the crystal's own composition. A rearrangement that one shake missed, a reconstruction in a larger cell, another termination or adsorbed molecules could lower them. The relaxation of (0 1 −1) ended with forces of up to 0.17 eV/Å. Its next step was expected to gain 0.001 J/m², and later ones could gain more. The relaxation of (001) ended with forces of up to 0.15 eV/Å. Its next step was expected to gain 0.002 J/m², and later ones could gain more. The two sides of (0 1 −1) differ, so its energy is their mean. The two sides of (010) differ, so its energy is their mean. The two sides of (001) differ, so its energy is their mean. In PET-OMat an atom moves over 2 Å on (012), which may be a reaction. DFT didn't check that, and the ranking depends on it. No equilibrium shape is given, since too few faces were ranked to enclose one.

With the slabs' settings the crystal itself has forces of up to 0.56 eV/Å, so it is far from rest under U. No error bar covers that.

Further known sources of error: an incomplete relaxation.

## Native point defects in polymorph S1 of NaFeCuO₂

### The set-up

The host is state S107, which belongs to polymorph S1. Its space group is P1, with 60 atoms in its smallest cell.

Each defect is put in a supercell of 120 atoms, whose edges are 6.01, 15.36 and 15.70 Å and whose angles are 104.0°, 90.0° and 95.6°. A defect lies 6.01 Å from its nearest image. The supercell's vectors are the rows (2, 0, 0), (0, 1, 0) and (0, 0, 1) in the small cell's. The cell is held at the perfect crystal's size and shape, as suits a dilute defect, and all the atoms move, with no symmetry imposed.

The energies are from VASP in r²SCAN+rVV10, with plane waves to 420 eV and lighter PAW datasets than the crystal's own relaxation had, as is usual for supercells. The supercell's k-mesh is 4×2×2, with a Gaussian smearing of 0.1 eV. The atoms are relaxed on it. A mesh with one more point along each axis then gives the energies that are used, and the difference measures their error. VASP's output for the small cell, with these settings, ended as follows.

```
       N       E                     dE             d eps       ncg     rms          rms(c)
...
DAV:  18    -0.537969139189E+03   -0.54551E-03   -0.35854E-03 82365   0.189E-01    0.366E-01
DAV:  19    -0.537969333287E+03   -0.19410E-03   -0.36752E-04 77565   0.110E-01    0.281E-01
DAV:  20    -0.537969770425E+03   -0.43714E-03   -0.11831E-03 98880   0.196E-01    0.179E-01
DAV:  21    -0.537970087663E+03   -0.31724E-03   -0.70777E-04 82980   0.107E-01    0.141E-01
DAV:  22    -0.537970262458E+03   -0.17479E-03   -0.22932E-04 69480   0.804E-02    0.904E-02
DAV:  23    -0.537970405632E+03   -0.14317E-03   -0.36441E-04 86490   0.963E-02    0.587E-02
DAV:  24    -0.537970452639E+03   -0.47007E-04   -0.15517E-04 65310   0.615E-02    0.561E-02
DAV:  25    -0.537970458304E+03   -0.56653E-05   -0.68747E-05 44520   0.344E-02
   1 F= -.53797046E+03 E0= -.53794761E+03  d E =-.457036E-01  mag=    19.6001

  free  energy   TOTEN  =      -537.97045830 eV
  energy  without entropy=     -537.92475472  energy(sigma->0) =     -537.94760651
```

VASP's last iterations for it, and its energy in eV, were these.

```
       N       E                     dE             d eps       ncg     rms          rms(c)
...
DAV:  11    -0.107599455366E+04   -0.17625E-02   -0.26019E-02 33600   0.585E-01    0.134E+00
DAV:  12    -0.107599466653E+04   -0.11288E-03   -0.10205E-02 40328   0.668E-01    0.892E-01
DAV:  13    -0.107599755202E+04   -0.28855E-02   -0.20629E-02 40184   0.490E-01    0.569E-01
DAV:  14    -0.107599846765E+04   -0.91563E-03   -0.66164E-03 32144   0.331E-01    0.353E-01
DAV:  15    -0.107599885758E+04   -0.38993E-03   -0.31458E-03 35128   0.233E-01    0.269E-01
DAV:  16    -0.107599907788E+04   -0.22031E-03   -0.12732E-03 25064   0.182E-01
   1 F= -.10759991E+04 E0= -.10759429E+04  d E =-.112419E+00  mag=    39.4922

  free  energy   TOTEN  =     -1075.99907788 eV
  energy  without entropy=    -1075.88665892  energy(sigma->0) =    -1075.94286840
```

With the second sampling of k, which measures the error of the first, it gave this.

```
   1 F= -.10759937E+04 E0= -.10759505E+04  d E =-.864193E-01  mag=    39.1682
```

With these settings the largest force in the small cell was 0.588 eV/Å, so its atoms were relaxed again, which left 0.081 eV/Å on a 11×3×3 mesh. The perfect supercell's energy is −1075.9429 eV, or −8.9662 eV per atom, against −537.9476/60 = −8.9658 from the small cell on that mesh. On the denser mesh the supercell's is −1075.9505 eV, which is the one that the defects are compared with. The ions' moments start with 8 Fe up and 4 Fe down in the cell of 60 atoms, an order taken from the study of its magnetism. A Hubbard term is added, with U − J = 2.7 eV on the d shell of Fe (fitted so that the shell has HSE06's moment), in the crystal and in every phase that holds that element.

A defect's formation energy is

E_f = E_defect − E_perfect − Σ n_i μ_i,

where n_i atoms of element i are added from a reservoir at the chemical potential μ_i. With no gap to speak of in these runs, the electrons screen any charge, so only neutral cells are needed.

### The chemical potentials

The potentials must add up to the crystal's energy, and mustn't be so high that another phase would grow instead. From the competing phases that the structure search had relaxed in its learned potential, those that bound this region were picked, with the pure elements, and calculated with the supercells' settings. Each takes the form that that potential puts lowest at 0 K, or a nearly equal one, so molecular elements are solids or lone molecules with no thermal energy. A U suits ions and not metals, so the pure metals that have one, and their alloys, may be far too high, the more so if they ran without moments. That shifts their Δμ and every value against the pure elements, but cancels under any condition that those phases don't bound. A phase whose cell had already been relaxed in DFT, for the crystal's stability, keeps that cell, and only its atoms move. NaCu₂O₂ was first run without spin, and ended lower in a second run in that cell, which started with parallel moments.

VASP's last line for each phase is this, with the cell that it's for.

```
Na12Fe4O12      1 F= -.20773534E+03 E0= -.20773534E+03  d E =-.345261E-37  mag=    20.0000
Fe4O6           1 F= -.10337152E+03 E0= -.10337152E+03  d E =-.227227E-31  mag=    19.9999
Fe6O8           1 F= -.14695659E+03 E0= -.14695659E+03  d E =-.137734E-09  mag=    27.9999
Fe1Cu1O2        1 F= -.40233530E+02 E0= -.40233530E+02  d E =-.939651E-10  mag=     5.0000
O2Na1Fe1        1 F= -.35230626E+02 E0= -.35230626E+02  d E =-.225708E-39  mag=     5.0000
Na4Cu8O8        1 F= -.16398818E+03 E0= -.16398818E+03  d E =-.592219E-07  mag=     3.9996
O4Na4Cu4        1 F= -.91653746E+02 E0= -.91653746E+02  d E =-.310713E-37
Fe1             1 F= -.12239255E+02 E0= -.12237566E+02  d E =-.337850E-02  mag=     2.8560
Na8             1 F= -.26238242E+02 E0= -.26223713E+02  d E =-.290588E-01
Cu1             1 F= -.10534653E+02 E0= -.10533900E+02  d E =-.150735E-02
O2              1 F= -.11352063E+02 E0= -.11352063E+02  d E =-.307837E-23  mag=     2.0000
O2Cu4           1 F= -.56559491E+02 E0= -.56559491E+02  d E =-.189100E-21
```

A phase's energy is its E0 over its atoms, and its formation energy is that less the pure elements' in the same proportions. For the crystal that is −8.9658 − (0.2000 × (−3.2780) + 0.2000 × (−12.2376) + 0.2000 × (−10.5339) + 0.4000 × (−5.6760)) = −1.485 eV per atom.

| Phase | Space group | Energy (eV/atom) | Formation energy (eV/atom) | In the learned potential | Source |
|---|---|---|---|---|---|
| Na₃FeO₃ | P2_1/c | −7.4191 | −1.833 | −1.693 | DFT |
| Fe₂O₃ | R-3c | −10.3372 | −2.037 | −1.718 | DFT |
| Fe₃O₄ | Fd-3m | −10.4969 | −2.009 | −1.669 | DFT |
| FeCuO₂ | R-3m | −10.0584 | −1.528 | −1.284 | DFT |
| NaFeO₂ | R-3m | −8.8077 | −2.091 | −1.810 | DFT |
| NaCu₂O₂ | Pnma | −8.1994 | −1.060 | −1.000 | DFT |
| NaCuO | I4/mmm | −7.6378 | −1.142 | −1.137 | DFT |
| Fe | Im-3m | −12.2376 | 0.000 | 0.000 | DFT |
| Na | I-43d | −3.2780 | 0.000 | 0.000 | DFT |
| Cu | Fm-3m | −10.5339 | 0.000 | 0.000 | DFT |
| O | a lone molecule | −5.6760 | 0.000 | 0.000 | DFT |
| Cu₂O | Pn-3m | −9.4266 | −0.512 | −0.535 | DFT |
| NaFeCuO₂ | P1 | −8.9658 | −1.485 |  | DFT |

With these settings the crystal lies 187 meV per atom above a mixture of NaFeO₂ and Cu, so no chemical potentials make it stable. A choice has to be made, and the one made here is to raise every other phase by those 187 meV per atom. The crystal then just touches that mixture, and the potentials can move only as far as the mixture's own can. This describes a metastable crystal that is kept from splitting, and a potential can exceed its pure element's by that much.

Writing Δμ for a potential less the pure element's, the crystal requires 0.2000 Δμ(Na) + 0.2000 Δμ(Fe) + 0.2000 Δμ(Cu) + 0.4000 Δμ(O) = −1.485 eV. The region's corners are these, in eV.

| Δμ(Na) | Δμ(Fe) | Δμ(Cu) | Δμ(O) | Phases that it touches |
|---|---|---|---|---|
| −2.07 | −1.85 | 0.19 | −1.85 | Fe₂O₃, FeCuO₂, NaFeO₂, Cu |
| −1.36 | −2.88 | 0.19 | −1.69 | NaFeO₂, NaCu₂O₂, NaCuO, Cu |
| −0.01 | 0.19 | 0.19 | −3.90 | Na₃FeO₃, NaFeO₂, Fe, Cu |
| −2.04 | −2.88 | 0.19 | −1.35 | NaFeO₂, NaCu₂O₂, Cu, Cu₂O |
| −1.15 | 0.19 | 0.19 | −3.33 | Fe₃O₄, NaFeO₂, Fe, Cu |
| −0.86 | −2.37 | 0.19 | −2.19 | Na₃FeO₃, NaFeO₂, NaCuO, Cu |
| −1.87 | −1.27 | 0.19 | −2.24 | Fe₂O₃, Fe₃O₄, NaFeO₂, Cu |

Two conditions are followed in full, each the mean of the corners at one extreme. O-rich, where the crystal touches NaFeO₂, NaCu₂O₂, Cu and Cu₂O, has Δμ = −2.04 eV for Na, −2.88 eV for Fe, 0.19 eV for Cu and −1.35 eV for O. O-poor, where the crystal touches Na₃FeO₃, NaFeO₂, Fe and Cu, has Δμ = −0.01 eV for Na, 0.19 eV for Fe, 0.19 eV for Cu and −3.90 eV for O.

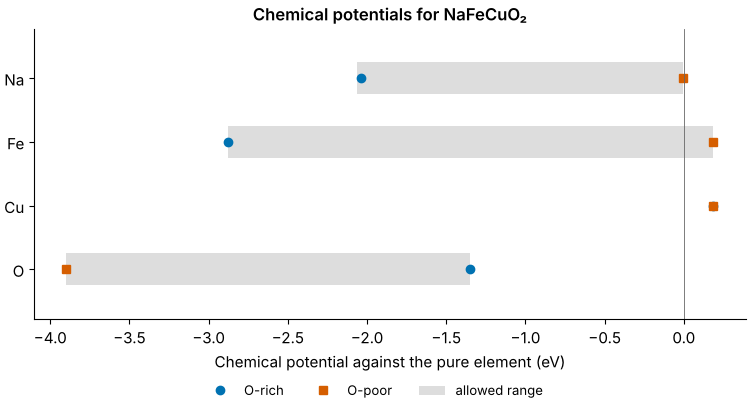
The range over which each element's chemical potential can vary, and its values under the two conditions that are used. The ranges aren't independent, since the potentials must add up to the crystal's own energy.

### Choosing each defect's site

The small cell has 60 distinct sites, and the widest corners of the atoms' Voronoi cells give 8 distinct voids. Its vectors are (3.006, 0.000, 0.000), (−1.487, 15.287, 0.000) and (−0.001, −3.817, 15.227) Å.

| Site | Fractional coordinates | In the small cell | Nearest atom (Å) |
|---|---|---|---|
| Na1 | 0.476 0.924 0.407 | 1 |  |
| Na2 | 0.651 0.280 0.371 | 1 |  |
| Na3 | 0.293 0.555 0.415 | 1 |  |
| Na4 | 0.977 0.926 0.241 | 1 |  |
| Na5 | 0.147 0.268 0.195 | 1 |  |
| Na6 | 0.474 0.920 0.072 | 1 |  |
| Na7 | 0.642 0.260 0.021 | 1 |  |
| Na8 | 0.971 0.912 0.899 | 1 |  |
| Na9 | 0.790 0.550 0.594 | 1 |  |
| Na10 | 0.469 0.908 0.731 | 1 |  |
| Na11 | 0.972 0.914 0.569 | 1 |  |
| Na12 | 0.151 0.280 0.549 | 1 |  |
| Fe1 | 0.066 0.105 0.392 | 1 |  |
| Fe2 | 0.890 0.748 0.087 | 1 |  |
| Fe3 | 0.563 0.100 0.223 | 1 |  |
| Fe4 | 0.884 0.737 0.416 | 1 |  |
| Fe5 | 0.058 0.090 0.052 | 1 |  |
| Fe6 | 0.391 0.750 0.254 | 1 |  |
| Fe7 | 0.557 0.087 0.886 | 1 |  |
| Fe8 | 0.379 0.728 0.578 | 1 |  |
| Fe9 | 0.060 0.092 0.722 | 1 |  |
| Fe10 | 0.386 0.741 0.920 | 1 |  |
| Fe11 | 0.564 0.100 0.558 | 1 |  |
| Fe12 | 0.880 0.729 0.749 | 1 |  |
| Cu1 | 0.291 0.548 0.992 | 1 |  |
| Cu2 | 0.734 0.435 0.220 | 1 |  |
| Cu3 | 0.297 0.560 0.245 | 1 |  |
| Cu4 | 0.232 0.430 0.098 | 1 |  |
| Cu5 | 0.794 0.555 0.120 | 1 |  |
| Cu6 | 0.661 0.289 0.841 | 1 |  |
| Cu7 | 0.729 0.423 0.971 | 1 |  |
| Cu8 | 0.160 0.286 0.718 | 1 |  |
| Cu9 | 0.225 0.417 0.847 | 1 |  |
| Cu10 | 0.789 0.545 0.866 | 1 |  |
| Cu11 | 0.724 0.414 0.723 | 1 |  |
| Cu12 | 0.288 0.544 0.741 | 1 |  |
| O1 | 0.530 0.032 0.320 | 1 |  |
| O2 | 0.923 0.816 0.990 | 1 |  |
| O3 | 0.353 0.676 0.017 | 1 |  |
| O4 | 0.103 0.180 0.295 | 1 |  |
| O5 | 0.027 0.026 0.153 | 1 |  |
| O6 | 0.925 0.819 0.328 | 1 |  |
| O7 | 0.349 0.666 0.341 | 1 |  |
| O8 | 0.597 0.168 0.124 | 1 |  |
| O9 | 0.029 0.030 0.484 | 1 |  |
| O10 | 0.426 0.822 0.161 | 1 |  |
| O11 | 0.856 0.679 0.182 | 1 |  |
| O12 | 0.604 0.183 0.465 | 1 |  |
| O13 | 0.021 0.014 0.811 | 1 |  |
| O14 | 0.419 0.807 0.491 | 1 |  |
| O15 | 0.841 0.651 0.505 | 1 |  |
| O16 | 0.595 0.162 0.796 | 1 |  |
| O17 | 0.525 0.020 0.647 | 1 |  |
| O18 | 0.418 0.805 0.819 | 1 |  |
| O19 | 0.849 0.666 0.850 | 1 |  |
| O20 | 0.100 0.172 0.631 | 1 |  |
| O21 | 0.522 0.016 0.982 | 1 |  |
| O22 | 0.914 0.797 0.652 | 1 |  |
| O23 | 0.339 0.646 0.680 | 1 |  |
| O24 | 0.092 0.158 0.958 | 1 |  |
| void 1 | 0.354 0.416 0.481 | 1 | 2.6 |
| void 2 | 0.208 0.394 0.331 | 1 | 2.49 |
| void 3 | 0.736 0.440 0.449 | 1 | 2.46 |
| void 4 | 0.706 0.391 0.513 | 1 | 2.45 |
| void 5 | 0.733 0.433 0.370 | 1 | 2.36 |
| void 6 | 0.234 0.436 0.607 | 1 | 2.34 |
| void 7 | 0.709 0.396 0.574 | 1 | 2.29 |
| void 8 | 0.174 0.315 0.946 | 1 | 2.19 |

Every vacancy, interstitial and antisite was first relaxed, shaken and neutral, in the potential PET-MAD, with the far atoms held, and the lowest site of each kind went on to DFT. Cations and anions were put on one another's sites only where their electronegativities are close. The table gives the energy that it returned for each, in eV, with a star where the relaxation hadn't ended. The perfect supercell's was −732.721.

| Defect | Sites | Chosen |
|---|---|---|
| Na vacancy | Na1 −729.293; Na2 −730.442; Na3 −730.193; Na4 −729.109; Na5 −729.918; Na6 −728.970; Na7 −729.607; Na8 −729.043; Na9 −730.373; Na10 −729.264; Na11 −729.409; Na12 −730.212 | Na2 |
| Na interstitial | void 1 −733.654*; void 2 −733.734; void 3 −733.712; void 4 −733.779; void 5 −733.677; void 6 −733.720; void 7 −733.745; void 8 −733.782 | void 8 |
| Na-on-Fe antisite | Fe1 −726.278; Fe2 −726.325; Fe3 −726.221; Fe4 −726.621; Fe5 −725.927; Fe6 −726.361; Fe7 −726.071; Fe8 −726.729; Fe9 −726.524; Fe10 −726.545; Fe11 −726.574; Fe12 −726.572 | Fe8 |
| Na-on-Cu antisite | Cu1 −729.702; Cu2 −729.763; Cu3 −730.289; Cu4 −729.189; Cu5 −729.827; Cu6 −730.516; Cu7 −729.295; Cu8 −730.281; Cu9 −728.871; Cu10 −729.898; Cu11 −729.663; Cu12 −730.801 | Cu12 |
| Fe vacancy | Fe1 −722.206; Fe2 −722.129; Fe3 −722.222; Fe4 −722.497; Fe5 −721.959; Fe6 −722.745; Fe7 −722.057; Fe8 −723.009; Fe9 −722.233; Fe10 −722.271; Fe11 −722.622; Fe12 −722.283 | Fe8 |
| Fe interstitial | void 1 −735.858*; void 2 −737.605; void 3 −736.651; void 4 −737.331*; void 5 −737.606; void 6 −737.464; void 7 −737.436*; void 8 −738.163 | void 8 |
| Fe-on-Na antisite | Na1 −735.713; Na2 −736.663; Na3 −736.520; Na4 −736.111; Na5 −736.285; Na6 −736.386; Na7 −736.385; Na8 −736.261; Na9 −736.843; Na10 −735.893; Na11 −735.520; Na12 −736.705 | Na9 |
| Fe-on-Cu antisite | Cu1 −735.124; Cu2 −734.075; Cu3 −735.179; Cu4 −734.636; Cu5 −735.149; Cu6 −734.731; Cu7 −734.717; Cu8 −734.873; Cu9 −735.150; Cu10 −734.992; Cu11 −734.395; Cu12 −734.753 | Cu3 |
| Cu vacancy | Cu1 −727.671; Cu2 −728.006; Cu3 −728.417; Cu4 −727.667; Cu5 −728.073; Cu6 −728.291; Cu7 −727.438; Cu8 −728.383; Cu9 −727.331; Cu10 −727.881; Cu11 −727.620; Cu12 −728.509 | Cu12 |
| Cu interstitial | void 1 −736.102; void 2 −736.750; void 3 −736.035; void 4 −736.225; void 5 −736.244; void 6 −736.615; void 7 −736.596*; void 8 −736.360 | void 2 |
| Cu-on-Na antisite | Na1 −732.528; Na2 −733.315; Na3 −733.525; Na4 −732.577; Na5 −734.017; Na6 −732.609; Na7 −733.909; Na8 −732.576; Na9 −733.897; Na10 −732.589; Na11 −732.505; Na12 −733.681 | Na5 |
| Cu-on-Fe antisite | Fe1 −727.578; Fe2 −727.511; Fe3 −727.541; Fe4 −727.697; Fe5 −727.375; Fe6 −727.553; Fe7 −727.444; Fe8 −727.950; Fe9 −727.586; Fe10 −727.576; Fe11 −727.696; Fe12 −727.674 | Fe8 |
| O vacancy | O1 −722.428; O2 −722.673; O3 −723.500; O4 −722.396; O5 −722.450; O6 −722.502; O7 −722.938; O8 −722.491; O9 −722.381; O10 −722.649; O11 −723.623; O12 −722.434; O13 −722.640; O14 −722.386; O15 −722.513; O16 −723.119; O17 −722.543; O18 −722.543; O19 −723.442; O20 −722.772; O21 −722.632; O22 −722.415; O23 −722.693; O24 −722.786 | O11 |
| O interstitial | void 1 −740.917; void 2 −741.541; void 3 −740.679; void 4 −740.708; void 5 −741.222*; void 6 −740.932; void 7 −740.853; void 8 −740.616 | void 2 |

Together these 164 relaxations took 5 min of wall time on 60 CPU cores.

### The defects, one by one

Each energy's error bar adds these in quadrature, in this order: its change with the second sampling of k, and the energy that the optimiser still expected to gain, or that of the last three steps where a large force was left. The sum goes up to the next 0.01 eV, unless it's within 0.003 eV of the one below, and is never under 0.01 eV. In VASP's lines F is the free energy and E0 the energy without smearing, which is the one used, and the count of steps starts again whenever the program did.

#### The Na vacancy, on site Na2

##### Charge 0

VASP printed this energy after each step of the relaxation, in eV, and then these last iterations.

```
   1 F= -.10718180E+04 E0= -.10717685E+04  d E =-.991644E-01  mag=    39.7280
   1 F= -.10718995E+04 E0= -.10718506E+04  d E =-.107190E+04  mag=    39.7452
   2 F= -.10719184E+04 E0= -.10718701E+04  d E =-.107192E+04  mag=    39.7610
   3 F= -.10719227E+04 E0= -.10718748E+04  d E =-.107192E+04  mag=    39.7832
   4 F= -.10719289E+04 E0= -.10718810E+04  d E =-.107193E+04  mag=    39.7784
   5 F= -.10718420E+04 E0= -.10717939E+04  d E =-.107184E+04  mag=    39.7405
   6 F= -.10719297E+04 E0= -.10718818E+04  d E =-.107193E+04  mag=    39.7670
   7 F= -.10719325E+04 E0= -.10718848E+04  d E =-.107193E+04  mag=    39.7775
   8 F= -.10719136E+04 E0= -.10718667E+04  d E =-.107191E+04  mag=    39.8003
   9 F= -.10719017E+04 E0= -.10718549E+04  d E =-.107190E+04  mag=    39.8061
  10 F= -.10715579E+04 E0= -.10715099E+04  d E =-.107156E+04  mag=    39.7837
  11 F= -.10718855E+04 E0= -.10718383E+04  d E =-.107189E+04  mag=    39.7962
  12 F= -.10719077E+04 E0= -.10718601E+04  d E =-.107191E+04  mag=    39.7834
   1 F= -.10719076E+04 E0= -.10718597E+04  d E =-.958302E-01  mag=    39.7755
   1 F= -.10719326E+04 E0= -.10718847E+04  d E =-.958340E-01  mag=    39.7577

       N       E                     dE             d eps       ncg     rms          rms(c)
...
DAV:   6    -0.107191662658E+04   -0.29827E-01   -0.28653E-01 36885   0.168E+00    0.208E+00
DAV:   7    -0.107192849225E+04   -0.11866E-01   -0.12208E-01 36135   0.170E+00    0.136E+00
DAV:   8    -0.107193191294E+04   -0.34207E-02   -0.57068E-02 36585   0.637E-01    0.744E-01
DAV:   9    -0.107193300625E+04   -0.10933E-02   -0.72822E-03 35145   0.365E-01    0.527E-01
DAV:  10    -0.107193264223E+04    0.36402E-03   -0.52937E-03 37200   0.259E-01    0.314E-01
DAV:  11    -0.107193259039E+04    0.51832E-04   -0.14992E-03 28245   0.184E-01
   1 F= -.10719326E+04 E0= -.10718847E+04  d E =-.958340E-01  mag=    39.7577

  free  energy   TOTEN  =     -1071.93259039 eV
  energy  without entropy=    -1071.83675644  energy(sigma->0) =    -1071.88467342
```

It started from PET-MAD's structure, slightly shaken. In 15 steps F fell by 0.11 eV, E0 ended at −1071.8847 eV, and the largest force ended at 0.055 eV/Å. The cell's moment is 39.76 μB, against 39.49 without the defect.

Its atoms are O 1 to 48, Na 49 to 71, Fe 72 to 95 and Cu 96 to 119. These are the relaxed atoms nearest to the defect, and any others that moved far, with the moments that VASP found in their spheres.

| Atom | From the defect (Å) | Offset x, y, z (Å) | Moved (Å) | Moment (μB) |
|---|---|---|---|---|
| O28 | 2.36 | 1.52 −1.38 −1.17 | 0.09 | 0.31 |
| O4 | 2.37 | −1.53 −1.38 −1.17 | 0.09 | 0.31 |
| O12 | 2.49 | −0.01 −2.02 1.45 | 0.12 | 0.30 |
| Na64 | 2.96 | 1.46 0.43 −2.54 | 0.16 | 0.00 |
| Na52 | 2.97 | −1.47 0.43 −2.54 | 0.16 | 0.00 |
| Na61 | 3.00 | −3.00 −0.04 0.00 | 0.04 | 0.00 |
| Na71 | 3.04 | 1.45 −0.68 2.58 | 0.14 | 0.00 |
| Na59 | 3.05 | −1.47 −0.67 2.59 | 0.13 | 0.00 |
| Fe74 | 3.15 | −0.01 −2.22 −2.23 | 0.04 | 4.28 |
| Fe84 | 3.18 | 1.49 −2.79 0.30 | 0.02 | 4.28 |
| Fe72 | 3.19 | −1.50 −2.79 0.30 | 0.02 | 4.28 |
| O1 | 3.74 | −0.01 −3.66 −0.78 | 0.04 | 0.30 |
| Cu97 | 3.81 | 0.00 2.94 −2.42 | 0.13 | 0.00 |
| O8 | 3.82 | −0.01 −0.81 −3.74 | 0.04 | 0.28 |

E_defect − E_perfect = −1071.8847 − (−1075.9429) = 4.058 eV.

With the second sampling of k the same atoms gave this.

```
   1 F= -.10719580E+04 E0= -.10719285E+04  d E =-.590836E-01  mag=    39.3559
```

There the difference is −1071.9285 − (−1075.9505) = 4.022 eV, which is the one used, as that mesh is denser. The error bar is √(0.036² + 0.006²), which is rounded to 0.04 eV.

Against the pure elements, E_f = 4.022 + (−3.278) = 0.74 ± 0.04 eV. It becomes 0.74 + (−2.04) = −1.30 eV when O-rich and 0.74 + (−0.01) = 0.74 eV when O-poor.

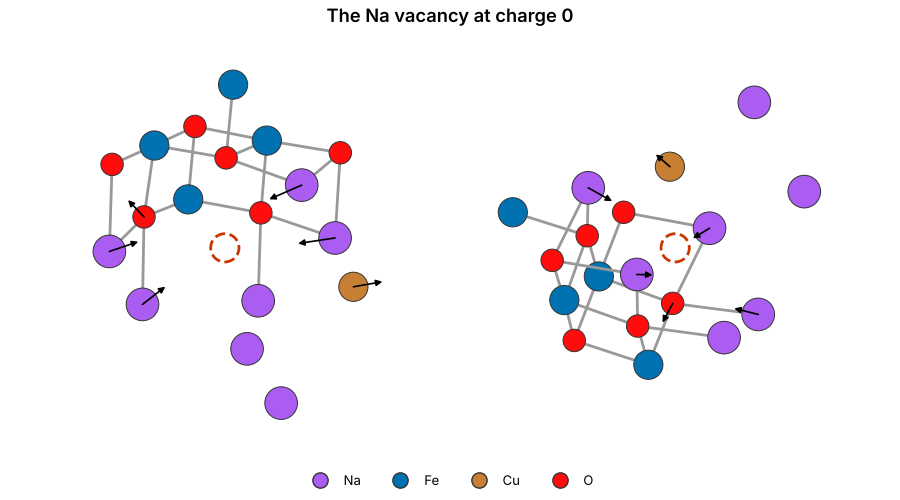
The relaxed atoms within 4.4 Å of the Na vacancy at charge 0, in two views. The dashed ring is the site that was emptied. An arrow starts at an atom's new place and shows the move that brought it there, 6 times enlarged, where that is over 0.1 Å.

#### The Na interstitial, from void 8

##### Charge 0

VASP printed this energy after each step of the relaxation, in eV, and then these last iterations.

```
   1 F= -.10782664E+04 E0= -.10782042E+04  d E =-.124455E+00  mag=    39.2177
   1 F= -.10786637E+04 E0= -.10786044E+04  d E =-.107866E+04  mag=    39.2214
   2 F= -.10787809E+04 E0= -.10787250E+04  d E =-.107878E+04  mag=    39.2579
   3 F= -.10788275E+04 E0= -.10787729E+04  d E =-.107883E+04  mag=    39.2355
   4 F= -.10788150E+04 E0= -.10787643E+04  d E =-.107881E+04  mag=    39.2214
   5 F= -.10788655E+04 E0= -.10788132E+04  d E =-.107887E+04  mag=    39.2075
   6 F= -.10788602E+04 E0= -.10788082E+04  d E =-.107886E+04  mag=    39.1877
   7 F= -.10788769E+04 E0= -.10788255E+04  d E =-.107888E+04  mag=    39.1921
   8 F= -.10784460E+04 E0= -.10783967E+04  d E =-.107845E+04  mag=    39.2310
   9 F= -.10788760E+04 E0= -.10788261E+04  d E =-.107888E+04  mag=    39.1924
  10 F= -.10788825E+04 E0= -.10788314E+04  d E =-.107888E+04  mag=    39.1958
  11 F= -.10787092E+04 E0= -.10786595E+04  d E =-.107871E+04  mag=    39.1878
  12 F= -.10788784E+04 E0= -.10788273E+04  d E =-.107888E+04  mag=    39.1936
  13 F= -.10788992E+04 E0= -.10788482E+04  d E =-.107890E+04  mag=    39.1936
  14 F= -.10788091E+04 E0= -.10787568E+04  d E =-.107881E+04  mag=    39.1541
  15 F= -.10789406E+04 E0= -.10788887E+04  d E =-.107894E+04  mag=    39.1855
  16 F= -.10789143E+04 E0= -.10788607E+04  d E =-.107891E+04  mag=    39.1740
  17 F= -.10789569E+04 E0= -.10789043E+04  d E =-.107896E+04  mag=    39.1734
  18 F= -.10789459E+04 E0= -.10788929E+04  d E =-.107895E+04  mag=    39.1683
  19 F= -.10789611E+04 E0= -.10789081E+04  d E =-.107896E+04  mag=    39.1663
  20 F= -.10789102E+04 E0= -.10788598E+04  d E =-.107891E+04  mag=    39.1616
  21 F= -.10789651E+04 E0= -.10789131E+04  d E =-.107897E+04  mag=    39.1628
   1 F= -.10789651E+04 E0= -.10789133E+04  d E =-.103672E+00  mag=    39.1700

       N       E                     dE             d eps       ncg     rms          rms(c)
DAV:   1    -0.107896557948E+04   -0.10790E+04   -0.17357E-03 18645   0.344E-01    0.222E-01
DAV:   2    -0.107896514565E+04    0.43383E-03   -0.20049E-03 23475   0.405E-01    0.185E-01
DAV:   3    -0.107896512138E+04    0.24272E-04   -0.31073E-04 15840   0.848E-02    0.639E-02
DAV:   4    -0.107896509979E+04    0.21586E-04   -0.10717E-04 13950   0.396E-02
   1 F= -.10789651E+04 E0= -.10789133E+04  d E =-.103672E+00  mag=    39.1700

  free  energy   TOTEN  =     -1078.96509979 eV
  energy  without entropy=    -1078.86142775  energy(sigma->0) =    -1078.91326377
```

It started from PET-MAD's structure, slightly shaken. In 23 steps F fell by 0.70 eV, E0 ended at −1078.9133 eV, and the largest force ended at 0.079 eV/Å. The cell's moment is 39.16 μB, against 39.49 without the defect.

Its atoms are O 1 to 48, Na 49 to 73, Fe 74 to 97 and Cu 98 to 121. These are the relaxed atoms nearest to the defect, and any others that moved far, with the moments that VASP found in their spheres.

| Atom | From the defect (Å) | Offset x, y, z (Å) | Moved (Å) | Moment (μB) |
|---|---|---|---|---|
| Na73 (the defect's) | 0.00 | 0.00 0.00 0.00 |  | 0.00 |
| O24 | 2.07 | −0.08 −1.81 1.01 | 0.14 | 0.28 |
| O16 | 2.30 | 1.40 −1.04 −1.51 | 0.10 | 0.27 |
| Cu103 | 2.37 | 1.63 0.97 −1.42 | 0.62 | 0.03 |
| O40 | 2.40 | −1.57 −1.07 −1.47 | 0.12 | 0.26 |
| Cu115 | 2.41 | −2.10 0.74 −0.93 | 0.53 | 0.03 |
| Na55 | 2.62 | 1.51 −0.51 2.07 | 0.26 | 0.00 |
| Na67 | 2.70 | −1.66 −0.51 2.07 | 0.24 | 0.00 |
| Cu106 | 2.74 | −0.21 2.61 −0.81 | 0.14 | 0.00 |
| Cu104 | 2.94 | 1.63 2.26 0.92 | 0.28 | 0.01 |
| Fe80 | 2.97 | 1.44 −2.59 −0.15 | 0.08 | 4.25 |
| Cu105 | 2.99 | −0.37 1.12 −2.75 | 0.30 | 0.03 |
| Cu116 | 3.02 | −1.78 2.20 1.06 | 0.22 | 0.01 |
| Fe92 | 3.06 | −1.60 −2.60 −0.14 | 0.09 | 4.26 |
| Cu118 | 4.29 | −2.97 2.90 −1.07 | 0.37 | 0.00 |
| Cu117 | 4.46 | −2.85 1.46 −3.11 | 0.51 | 0.02 |
| Cu120 | 4.61 | −1.33 3.33 −2.89 | 0.39 | 0.01 |

E_defect − E_perfect = −1078.9133 − (−1075.9429) = −2.970 eV.

With the second sampling of k the same atoms gave this.

```
   1 F= -.10789106E+04 E0= -.10788560E+04  d E =-.109275E+00  mag=    38.9473
```

There the difference is −1078.8560 − (−1075.9505) = −2.906 eV, which is the one used, as that mesh is denser. The error bar is √(0.065² + 0.005²), which is rounded to 0.07 eV.

Against the pure elements, E_f = −2.906 − (−3.278) = 0.37 ± 0.07 eV. It becomes 0.37 − (−2.04) = 2.41 eV when O-rich and 0.37 − (−0.01) = 0.38 eV when O-poor.

#### The Na-on-Fe antisite, on site Fe8

##### Charge 0

VASP printed this energy after each step of the relaxation, in eV, and then these last iterations.

```
   1 F= -.10661158E+04 E0= -.10660835E+04  d E =-.647839E-01  mag=    34.7177
   1 F= -.10667906E+04 E0= -.10667565E+04  d E =-.106679E+04  mag=    34.7695
   2 F= -.10668473E+04 E0= -.10668132E+04  d E =-.106685E+04  mag=    34.7601
   3 F= -.10668639E+04 E0= -.10668299E+04  d E =-.106686E+04  mag=    34.7617
   4 F= -.10668695E+04 E0= -.10668353E+04  d E =-.106687E+04  mag=    34.7692
   5 F= -.10668212E+04 E0= -.10667860E+04  d E =-.106682E+04  mag=    34.7651
   6 F= -.10668739E+04 E0= -.10668393E+04  d E =-.106687E+04  mag=    34.7627
   7 F= -.10668763E+04 E0= -.10668422E+04  d E =-.106688E+04  mag=    34.7419
   8 F= -.10668527E+04 E0= -.10668204E+04  d E =-.106685E+04  mag=    34.7099
   9 F= -.10668888E+04 E0= -.10668557E+04  d E =-.106689E+04  mag=    34.7313
  10 F= -.10669111E+04 E0= -.10668788E+04  d E =-.106691E+04  mag=    34.7560
  11 F= -.10669251E+04 E0= -.10668935E+04  d E =-.106693E+04  mag=    34.7850
  12 F= -.10666997E+04 E0= -.10666702E+04  d E =-.106670E+04  mag=    34.8081
  13 F= -.10669327E+04 E0= -.10669016E+04  d E =-.106693E+04  mag=    34.7818
  14 F= -.10669337E+04 E0= -.10669014E+04  d E =-.106693E+04  mag=    34.7734
  15 F= -.10669389E+04 E0= -.10669061E+04  d E =-.106694E+04  mag=    34.7962
  16 F= -.10669496E+04 E0= -.10669172E+04  d E =-.106695E+04  mag=    34.7995
  17 F= -.10668744E+04 E0= -.10668433E+04  d E =-.106687E+04  mag=    34.7821
  18 F= -.10669480E+04 E0= -.10669160E+04  d E =-.106695E+04  mag=    34.7921
  19 F= -.10669522E+04 E0= -.10669201E+04  d E =-.106695E+04  mag=    34.7977
  20 F= -.10668635E+04 E0= -.10668302E+04  d E =-.106686E+04  mag=    34.8266
  21 F= -.10669464E+04 E0= -.10669138E+04  d E =-.106695E+04  mag=    34.8061
  22 F= -.10669499E+04 E0= -.10669172E+04  d E =-.106695E+04  mag=    34.8028
  23 F= -.10667004E+04 E0= -.10666693E+04  d E =-.106670E+04  mag=    34.7488
   1 F= -.10669474E+04 E0= -.10669149E+04  d E =-.648653E-01  mag=    34.7352

       N       E                     dE             d eps       ncg     rms          rms(c)
...
DAV:  16    -0.106694799597E+04    0.14166E-03   -0.20585E-02 36510   0.519E-01    0.574E-01
DAV:  17    -0.106694732652E+04    0.66946E-03   -0.48618E-03 33435   0.358E-01    0.452E-01
DAV:  18    -0.106694692149E+04    0.40503E-03   -0.47986E-03 34950   0.420E-01    0.273E-01
DAV:  19    -0.106694710512E+04   -0.18363E-03   -0.42444E-03 33585   0.219E-01    0.256E-01
DAV:  20    -0.106694727088E+04   -0.16576E-03   -0.26127E-03 30555   0.169E-01    0.186E-01
DAV:  21    -0.106694736319E+04   -0.92313E-04   -0.82251E-04 20130   0.105E-01
   1 F= -.10669474E+04 E0= -.10669149E+04  d E =-.648653E-01  mag=    34.7352

  free  energy   TOTEN  =     -1066.94736319 eV
  energy  without entropy=    -1066.88249789  energy(sigma->0) =    -1066.91493054
```

It started from PET-MAD's structure, slightly shaken. In 25 steps F fell by 0.83 eV, E0 ended at −1066.9149 eV, and the largest force ended at 0.063 eV/Å. The cell's moment is 34.74 μB, against 39.49 without the defect.

Its atoms are O 1 to 48, Na 49 to 73, Fe 74 to 96 and Cu 97 to 120. These are the relaxed atoms nearest to the defect, and any others that moved far, with the moments that VASP found in their spheres.

| Atom | From the defect (Å) | Offset x, y, z (Å) | Moved (Å) | Moment (μB) |
|---|---|---|---|---|
| Na61 (the defect's) | 0.00 | 0.00 0.00 0.00 | 0.04 | 0.00 |
| O46 | 2.19 | −1.63 0.83 1.21 | 0.16 | −0.04 |
| O22 | 2.19 | 1.63 0.83 1.21 | 0.16 | −0.04 |
| O15 | 2.23 | 1.62 −0.84 −1.27 | 0.17 | 0.22 |
| O39 | 2.23 | −1.63 −0.84 −1.27 | 0.17 | 0.22 |
| O14 | 2.28 | −0.01 1.68 −1.54 | 0.20 | 0.26 |
| O23 | 2.38 | 0.00 −1.69 1.68 | 0.24 | −0.18 |
| Fe77 | 2.97 | 1.48 0.76 −2.46 | 0.06 | 4.25 |
| Fe88 | 2.98 | −1.49 0.76 −2.46 | 0.05 | 4.25 |
| Fe96 | 3.01 | −1.49 −0.56 2.55 | 0.03 | −4.25 |
| Fe92 | 3.01 | 3.00 0.08 −0.03 | 0.05 | 4.24 |
| Fe84 | 3.01 | 1.50 −0.55 2.55 | 0.03 | −4.25 |
| Na70 | 3.01 | −1.49 −2.61 0.17 | 0.16 | 0.00 |
| Na57 | 3.02 | 1.49 −2.61 0.17 | 0.15 | 0.00 |

E_defect − E_perfect = −1066.9149 − (−1075.9429) = 9.028 eV.

With the second sampling of k the same atoms gave this.

```
   1 F= -.10669446E+04 E0= -.10669201E+04  d E =-.489700E-01  mag=    34.8024
```

There the difference is −1066.9201 − (−1075.9505) = 9.030 eV, which is the one used, as that mesh is denser. The error bar is √(0.002² + 0.011²), which is rounded to 0.01 eV.

Against the pure elements, E_f = 9.030 − (−3.278) + (−12.238) = 0.07 ± 0.01 eV. It becomes 0.07 − (−2.04) + (−2.88) = −0.77 eV when O-rich and 0.07 − (−0.01) + (0.19) = 0.26 eV when O-poor.

#### The Na-on-Cu antisite, on site Cu12

##### Charge 0

VASP printed this energy after each step of the relaxation, in eV, and then these last iterations.

```
   1 F= -.10692993E+04 E0= -.10692506E+04  d E =-.974365E-01  mag=    39.9179
   1 F= -.10696203E+04 E0= -.10695732E+04  d E =-.106962E+04  mag=    39.8691
   2 F= -.10697008E+04 E0= -.10696558E+04  d E =-.106970E+04  mag=    39.8053
   3 F= -.10697438E+04 E0= -.10696989E+04  d E =-.106974E+04  mag=    39.7577
   4 F= -.10697670E+04 E0= -.10697219E+04  d E =-.106977E+04  mag=    39.6831
   5 F= -.10697732E+04 E0= -.10697283E+04  d E =-.106977E+04  mag=    39.6287
   6 F= -.10698013E+04 E0= -.10697570E+04  d E =-.106980E+04  mag=    39.6225
   7 F= -.10698055E+04 E0= -.10697617E+04  d E =-.106981E+04  mag=    39.6617
   8 F= -.10698243E+04 E0= -.10697812E+04  d E =-.106982E+04  mag=    39.6431
   9 F= -.10697607E+04 E0= -.10697181E+04  d E =-.106976E+04  mag=    39.6110
  10 F= -.10698303E+04 E0= -.10697873E+04  d E =-.106983E+04  mag=    39.6446
  11 F= -.10698321E+04 E0= -.10697890E+04  d E =-.106983E+04  mag=    39.6451
  12 F= -.10696226E+04 E0= -.10695805E+04  d E =-.106962E+04  mag=    39.6698
  13 F= -.10698237E+04 E0= -.10697812E+04  d E =-.106982E+04  mag=    39.6547
  14 F= -.10698297E+04 E0= -.10697867E+04  d E =-.106983E+04  mag=    39.6609
  15 F= -.10698024E+04 E0= -.10697586E+04  d E =-.106980E+04  mag=    39.6709
  16 F= -.10698334E+04 E0= -.10697900E+04  d E =-.106983E+04  mag=    39.6600
  17 F= -.10698308E+04 E0= -.10697868E+04  d E =-.106983E+04  mag=    39.6480
   1 F= -.10698309E+04 E0= -.10697868E+04  d E =-.882220E-01  mag=    39.6501

       N       E                     dE             d eps       ncg     rms          rms(c)
DAV:   1    -0.106983095762E+04   -0.10698E+04   -0.41112E-04 14055   0.219E-01    0.842E-02
DAV:   2    -0.106983090817E+04    0.49455E-04   -0.46365E-04 15105   0.193E-01    0.597E-02
DAV:   3    -0.106983090780E+04    0.37313E-06   -0.19285E-04 12945   0.378E-02    0.414E-02
DAV:   4    -0.106983090403E+04    0.37685E-05   -0.69070E-05 12885   0.327E-02
   1 F= -.10698309E+04 E0= -.10697868E+04  d E =-.882220E-01  mag=    39.6501

  free  energy   TOTEN  =     -1069.83090403 eV
  energy  without entropy=    -1069.74268203  energy(sigma->0) =    -1069.78679303
```

It started from PET-MAD's structure, slightly shaken. In 19 steps F fell by 0.53 eV, E0 ended at −1069.7868 eV, and the largest force ended at 0.086 eV/Å. The cell's moment is 39.65 μB, against 39.49 without the defect.

Its atoms are O 1 to 48, Na 49 to 73, Fe 74 to 97 and Cu 98 to 120. These are the relaxed atoms nearest to the defect, and any others that moved far, with the moments that VASP found in their spheres.

| Atom | From the defect (Å) | Offset x, y, z (Å) | Moved (Å) | Moment (μB) |
|---|---|---|---|---|
| Na61 (the defect's) | 0.00 | 0.00 0.00 0.00 | 0.34 | 0.00 |
| O23 | 2.20 | 0.00 1.76 −1.31 | 0.19 | −0.08 |
| O43 | 2.33 | −1.49 1.19 1.34 | 0.12 | −0.25 |
| O19 | 2.33 | 1.49 1.19 1.34 | 0.12 | −0.25 |
| Cu107 | 2.59 | 1.72 −0.79 1.77 | 0.28 | −0.02 |
| Cu118 | 2.61 | −1.76 −0.79 1.77 | 0.30 | −0.02 |
| Cu108 | 2.83 | 1.72 −2.23 −0.34 | 0.29 | 0.01 |
| Cu119 | 2.86 | −1.78 −2.22 −0.33 | 0.33 | 0.00 |
| Cu106 | 2.91 | −0.03 −2.54 1.42 | 0.05 | 0.00 |
| Na70 | 2.97 | −1.51 0.45 −2.52 | 0.07 | 0.00 |
| Na57 | 2.97 | 1.52 0.45 −2.52 | 0.07 | 0.00 |
| Cu120 | 3.01 | 2.99 −0.13 −0.25 | 0.10 | −0.01 |
| Fe97 | 3.03 | −1.50 2.63 −0.15 | 0.07 | −4.23 |
| Fe85 | 3.04 | 1.51 2.63 −0.15 | 0.07 | −4.23 |
| Cu117 | 4.46 | 2.98 −2.86 1.70 | 0.42 | 0.00 |
| Cu116 | 5.26 | 2.99 −4.31 −0.37 | 0.30 | 0.03 |
| Cu101 | 6.56 | −0.03 −3.54 5.53 | 0.33 | 0.00 |

E_defect − E_perfect = −1069.7868 − (−1075.9429) = 6.156 eV.

With the second sampling of k the same atoms gave this.

```
   1 F= -.10698127E+04 E0= -.10697726E+04  d E =-.802518E-01  mag=    39.4143
```

There the difference is −1069.7726 − (−1075.9505) = 6.178 eV, which is the one used, as that mesh is denser. The error bar is √(0.022² + 0.009²), which is rounded to 0.03 eV.

Against the pure elements, E_f = 6.178 − (−3.278) + (−10.534) = −1.08 ± 0.03 eV. It becomes −1.08 − (−2.04) + (0.19) = 1.15 eV when O-rich and −1.08 − (−0.01) + (0.19) = −0.89 eV when O-poor.

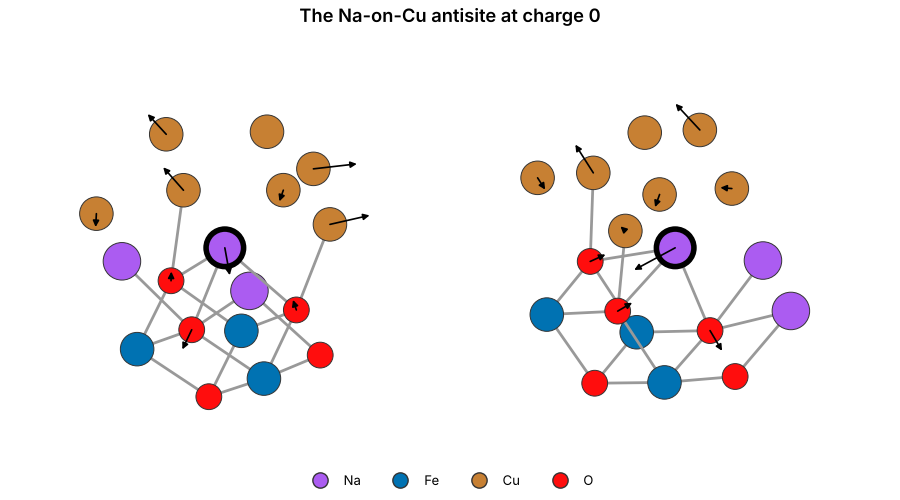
The relaxed atoms within 3.7 Å of the Na-on-Cu antisite at charge 0, in two views. The defect's own atom has a thick black ring. An arrow starts at an atom's new place and shows the move that brought it there, 3 times enlarged, where that is over 0.1 Å.

#### The Fe vacancy, on site Fe8

##### Charge 0

VASP printed this energy after each step of the relaxation, in eV, and then these last iterations.

```
   1 F= -.10592989E+04 E0= -.10592750E+04  d E =-.478812E-01  mag=    34.5410
   1 F= -.10603118E+04 E0= -.10602929E+04  d E =-.106031E+04  mag=    34.6086
   2 F= -.10604545E+04 E0= -.10604366E+04  d E =-.106045E+04  mag=    34.5993
   3 F= -.10605026E+04 E0= -.10604853E+04  d E =-.106050E+04  mag=    34.5913
   4 F= -.10605256E+04 E0= -.10605083E+04  d E =-.106053E+04  mag=    34.5975
   5 F= -.10605400E+04 E0= -.10605223E+04  d E =-.106054E+04  mag=    34.5948
   6 F= -.10605528E+04 E0= -.10605346E+04  d E =-.106055E+04  mag=    34.6033
   7 F= -.10605720E+04 E0= -.10605534E+04  d E =-.106057E+04  mag=    34.6111
   8 F= -.10605214E+04 E0= -.10605021E+04  d E =-.106052E+04  mag=    34.6348
   9 F= -.10606014E+04 E0= -.10605826E+04  d E =-.106060E+04  mag=    34.6155
  10 F= -.10605004E+04 E0= -.10604814E+04  d E =-.106050E+04  mag=    34.6260
  11 F= -.10606162E+04 E0= -.10605974E+04  d E =-.106062E+04  mag=    34.6187
  12 F= -.10606110E+04 E0= -.10605922E+04  d E =-.106061E+04  mag=    34.6154
  13 F= -.10605835E+04 E0= -.10605651E+04  d E =-.106058E+04  mag=    34.6116
  14 F= -.10605887E+04 E0= -.10605707E+04  d E =-.106059E+04  mag=    34.6109
  15 F= -.10605937E+04 E0= -.10605758E+04  d E =-.106059E+04  mag=    34.6187
  16 F= -.10606125E+04 E0= -.10605943E+04  d E =-.106061E+04  mag=    34.6208
  17 F= -.10605840E+04 E0= -.10605651E+04  d E =-.106058E+04  mag=    34.6097
  18 F= -.10606241E+04 E0= -.10606057E+04  d E =-.106062E+04  mag=    34.6146
  19 F= -.10606251E+04 E0= -.10606065E+04  d E =-.106063E+04  mag=    34.6033
  20 F= -.10605839E+04 E0= -.10605648E+04  d E =-.106058E+04  mag=    34.5798
  21 F= -.10606250E+04 E0= -.10606064E+04  d E =-.106063E+04  mag=    34.6006
  22 F= -.10606312E+04 E0= -.10606127E+04  d E =-.106063E+04  mag=    34.6062
  23 F= -.10604801E+04 E0= -.10604624E+04  d E =-.106048E+04  mag=    34.6371
  24 F= -.10606269E+04 E0= -.10606087E+04  d E =-.106063E+04  mag=    34.6125
  25 F= -.10606279E+04 E0= -.10606096E+04  d E =-.106063E+04  mag=    34.6113
  26 F= -.10603142E+04 E0= -.10602956E+04  d E =-.106031E+04  mag=    34.5699
  27 F= -.10606162E+04 E0= -.10605977E+04  d E =-.106062E+04  mag=    34.5963
   1 F= -.10606162E+04 E0= -.10605976E+04  d E =-.371807E-01  mag=    34.5926

       N       E                     dE             d eps       ncg     rms          rms(c)
DAV:   1    -0.106061691685E+04   -0.10606E+04   -0.37957E-03 33615   0.774E-01    0.174E-01
DAV:   2    -0.106061635236E+04    0.56450E-03   -0.29129E-03 31620   0.537E-01    0.106E-01
DAV:   3    -0.106061624856E+04    0.10379E-03   -0.29429E-04 14880   0.103E-01    0.721E-02
DAV:   4    -0.106061617649E+04    0.72072E-04   -0.25371E-04 17025   0.604E-02
   1 F= -.10606162E+04 E0= -.10605976E+04  d E =-.371807E-01  mag=    34.5926

  free  energy   TOTEN  =     -1060.61617649 eV
  energy  without entropy=    -1060.57899581  energy(sigma->0) =    -1060.59758615
```

It started from PET-MAD's structure, slightly shaken. In 29 steps F fell by 1.32 eV, E0 ended at −1060.5976 eV, and the largest force ended at 0.103 eV/Å. The relaxation hadn't ended, with about 0.09 eV still to gain, so the energy is an upper bound. The cell's moment is 34.59 μB, against 39.49 without the defect.

Its atoms are O 1 to 48, Na 49 to 72, Fe 73 to 95 and Cu 96 to 119. These are the relaxed atoms nearest to the defect, and any others that moved far, with the moments that VASP found in their spheres.

| Atom | From the defect (Å) | Offset x, y, z (Å) | Moved (Å) | Moment (μB) |
|---|---|---|---|---|
| O46 | 2.18 | −1.63 0.78 1.23 | 0.17 | −0.08 |
| O22 | 2.19 | 1.63 0.78 1.23 | 0.16 | −0.07 |
| O15 | 2.23 | 1.63 −0.84 −1.26 | 0.18 | 0.24 |
| O39 | 2.25 | −1.66 −0.84 −1.26 | 0.20 | 0.24 |
| O14 | 2.31 | −0.01 1.71 −1.55 | 0.26 | 0.29 |
| O23 | 2.52 | 0.01 −1.78 1.79 | 0.35 | −0.18 |
| Na69 | 2.82 | −1.41 −2.43 0.22 | 0.38 | 0.00 |
| Na57 | 2.86 | 1.43 −2.47 0.21 | 0.34 | 0.00 |
| Fe76 | 2.87 | 1.44 0.73 −2.37 | 0.13 | 4.24 |
| Fe87 | 2.89 | −1.48 0.74 −2.37 | 0.12 | 4.24 |
| Fe83 | 2.99 | 1.48 −0.58 2.53 | 0.07 | −4.23 |
| Fe95 | 2.99 | −1.48 −0.58 2.53 | 0.07 | −4.23 |
| Na51 | 2.99 | −0.01 −1.85 −2.35 | 0.26 | 0.00 |
| Fe91 | 3.00 | 3.00 0.08 −0.01 | 0.08 | 4.23 |
| Cu110 | 6.07 | 2.95 −1.06 −5.20 | 0.30 | −0.01 |

E_defect − E_perfect = −1060.5976 − (−1075.9429) = 15.345 eV.

With the second sampling of k the same atoms gave this.

```
   1 F= -.10605770E+04 E0= -.10605557E+04  d E =-.426487E-01  mag=    34.9203
```

There the difference is −1060.5557 − (−1075.9505) = 15.395 eV, which is the one used, as that mesh is denser. The error bar is √(0.049² + 0.087²), which is rounded to 0.10 eV.

Against the pure elements, E_f = 15.395 + (−12.238) = 3.16 ± 0.10 eV. It becomes 3.16 + (−2.88) = 0.28 eV when O-rich and 3.16 + (0.19) = 3.34 eV when O-poor.

#### The Fe interstitial, from void 8

##### Charge 0

VASP printed this energy after each step of the relaxation, in eV, and then these last iterations.

```
   1 F= -.10857908E+04 E0= -.10857439E+04  d E =-.938667E-01  mag=    41.8723
   1 F= -.10871412E+04 E0= -.10871007E+04  d E =-.108714E+04  mag=    42.0975
   2 F= -.10874922E+04 E0= -.10874588E+04  d E =-.108749E+04  mag=    42.1763
   3 F= -.10875844E+04 E0= -.10875528E+04  d E =-.108758E+04  mag=    42.2081
   4 F= -.10876059E+04 E0= -.10875745E+04  d E =-.108761E+04  mag=    42.2149
   5 F= -.10876157E+04 E0= -.10875843E+04  d E =-.108762E+04  mag=    42.2239
   6 F= -.10872870E+04 E0= -.10872528E+04  d E =-.108729E+04  mag=    42.2367
   7 F= -.10876113E+04 E0= -.10875796E+04  d E =-.108761E+04  mag=    42.2240
   8 F= -.10876238E+04 E0= -.10875922E+04  d E =-.108762E+04  mag=    42.2167
   9 F= -.10875259E+04 E0= -.10874933E+04  d E =-.108753E+04  mag=    42.2109
  10 F= -.10876284E+04 E0= -.10875968E+04  d E =-.108763E+04  mag=    42.2167
  11 F= -.10876352E+04 E0= -.10876036E+04  d E =-.108764E+04  mag=    42.2141
  12 F= -.10874701E+04 E0= -.10874382E+04  d E =-.108747E+04  mag=    42.1658
  13 F= -.10876416E+04 E0= -.10876099E+04  d E =-.108764E+04  mag=    42.1916
  14 F= -.10876562E+04 E0= -.10876244E+04  d E =-.108766E+04  mag=    42.1862
  15 F= -.10874252E+04 E0= -.10873928E+04  d E =-.108743E+04  mag=    42.1539
   1 F= -.10876666E+04 E0= -.10876352E+04  d E =-.627504E-01  mag=    42.1663

       N       E                     dE             d eps       ncg     rms          rms(c)
...
DAV:  11    -0.108766958002E+04   -0.11612E-01   -0.29784E-01 36840   0.199E+00    0.156E+00
DAV:  12    -0.108767077986E+04   -0.11998E-02   -0.49469E-02 31065   0.110E+00    0.120E+00
DAV:  13    -0.108767033679E+04    0.44307E-03   -0.64267E-02 36060   0.253E+00    0.869E-01
DAV:  14    -0.108766581823E+04    0.45186E-02   -0.33306E-02 38400   0.146E+00    0.530E-01
DAV:  15    -0.108766662354E+04   -0.80531E-03   -0.94251E-03 34575   0.334E-01    0.397E-01
DAV:  16    -0.108766657423E+04    0.49312E-04   -0.11125E-03 25485   0.164E-01
   1 F= -.10876666E+04 E0= -.10876352E+04  d E =-.627504E-01  mag=    42.1663

  free  energy   TOTEN  =     -1087.66657423 eV
  energy  without entropy=    -1087.60382388  energy(sigma->0) =    -1087.63519905
```

It started from PET-MAD's structure, slightly shaken. In 17 steps F fell by 1.88 eV, E0 ended at −1087.6352 eV, and the largest force ended at 0.119 eV/Å. The cell's moment is 42.17 μB, against 39.49 without the defect.

Its atoms are O 1 to 48, Na 49 to 72, Fe 73 to 97 and Cu 98 to 121. These are the relaxed atoms nearest to the defect, and any others that moved far, with the moments that VASP found in their spheres.

| Atom | From the defect (Å) | Offset x, y, z (Å) | Moved (Å) | Moment (μB) |
|---|---|---|---|---|
| Fe97 (the defect's) | 0.00 | 0.00 0.00 0.00 |  | 3.49 |
| O24 | 1.93 | −0.01 −1.87 0.48 | 0.26 | 0.23 |
| Cu115 | 2.37 | −1.92 0.35 −1.34 | 0.41 | 0.06 |
| Cu103 | 2.38 | 1.68 0.47 −1.62 | 0.40 | 0.06 |
| Cu106 | 2.53 | −0.11 2.22 −1.21 | 0.12 | 0.01 |
| Cu104 | 2.56 | 1.68 1.85 0.52 | 0.28 | 0.02 |
| Na55 | 2.59 | 1.65 −0.89 1.79 | 0.40 | 0.00 |
| Na67 | 2.60 | −1.66 −0.88 1.80 | 0.38 | 0.00 |
| Cu116 | 2.64 | −1.76 1.87 0.61 | 0.26 | 0.01 |
| Cu101 | 2.70 | 0.00 1.45 2.28 | 0.36 | 0.01 |
| O16 | 2.87 | 1.48 −1.43 −1.99 | 0.02 | 0.28 |
| O40 | 2.89 | −1.53 −1.45 −1.98 | 0.01 | 0.28 |
| Cu105 | 3.20 | −0.22 0.70 −3.12 | 0.23 | 0.02 |
| Fe79 | 3.30 | 1.52 −2.87 −0.57 | 0.07 | 4.27 |
| Cu118 | 4.18 | −3.00 2.49 −1.49 | 0.35 | −0.01 |
| Cu117 | 4.60 | −2.90 0.97 −3.44 | 0.36 | 0.01 |

These pairs are much closer than any of their kind in the perfect crystal: Cu–Fe at 2.37 Å and Cu–Fe at 2.38 Å.

E_defect − E_perfect = −1087.6352 − (−1075.9429) = −11.692 eV.

The error bar lacks the part for the sampling of k, which wasn't measured. The error bar is √(0.000² + 0.040²), which is rounded to 0.04 eV.

Against the pure elements, E_f = −11.692 − (−12.238) = 0.55 ± 0.04 eV. It becomes 0.55 − (−2.88) = 3.42 eV when O-rich and 0.55 − (0.19) = 0.36 eV when O-poor.

#### The Fe-on-Na antisite, on site Na9

##### Charge 0

VASP printed this energy after each step of the relaxation, in eV, and then these last iterations.

```
   1 F= -.10821139E+04 E0= -.10820613E+04  d E =-.105283E+00  mag=    35.7695
   1 F= -.10832226E+04 E0= -.10831700E+04  d E =-.108322E+04  mag=    35.8299
   2 F= -.10835139E+04 E0= -.10834669E+04  d E =-.108351E+04  mag=    35.7627
   1 F= -.10835417E+04 E0= -.10834925E+04  d E =-.983867E-01  mag=    35.7221
   1 F= -.10836997E+04 E0= -.10836515E+04  d E =-.964722E-01  mag=    35.7024

       N       E                     dE             d eps       ncg     rms          rms(c)
...
DAV:  11    -0.108369877067E+04    0.16689E-02   -0.11895E-02 42030   0.536E-01    0.919E-01
DAV:  12    -0.108369901873E+04   -0.24806E-03   -0.20708E-02 43755   0.639E-01    0.403E-01
DAV:  13    -0.108369973114E+04   -0.71241E-03   -0.82331E-03 35985   0.381E-01    0.377E-01
DAV:  14    -0.108369930802E+04    0.42312E-03   -0.26742E-03 36600   0.182E-01    0.227E-01
DAV:  15    -0.108369960321E+04   -0.29518E-03   -0.31582E-03 35175   0.131E-01    0.167E-01
DAV:  16    -0.108369974668E+04   -0.14347E-03   -0.35835E-04 16485   0.905E-02
   1 F= -.10836997E+04 E0= -.10836515E+04  d E =-.964722E-01  mag=    35.7024

  free  energy   TOTEN  =     -1083.69974668 eV
  energy  without entropy=    -1083.60327451  energy(sigma->0) =    -1083.65151059
```

It started from PET-MAD's structure, slightly shaken. In 5 steps F fell by 1.59 eV, E0 ended at −1083.6515 eV, and the largest force ended at 0.428 eV/Å. The cell's moment is 35.70 μB, against 39.49 without the defect.

Its atoms are O 1 to 48, Na 49 to 71, Fe 72 to 96 and Cu 97 to 120. These are the relaxed atoms nearest to the defect, and any others that moved far, with the moments that VASP found in their spheres.

| Atom | From the defect (Å) | Offset x, y, z (Å) | Moved (Å) | Moment (μB) |
|---|---|---|---|---|
| Fe72 (the defect's) | 0.00 | 0.00 0.00 0.00 | 0.55 | −3.64 |
| O23 | 1.99 | −1.57 0.62 1.05 | 0.16 | −0.14 |
| O47 | 2.01 | 1.61 0.68 0.99 | 0.14 | −0.08 |
| O15 | 2.03 | 0.12 1.31 −1.55 | 0.17 | 0.09 |
| Cu120 | 2.63 | 1.42 −1.20 1.86 | 0.20 | −0.02 |
| Cu108 | 2.64 | −1.38 −1.22 1.88 | 0.19 | −0.02 |
| Fe84 | 2.78 | 0.02 1.75 2.16 | 0.04 | −3.81 |
| Fe80 | 2.80 | −1.46 2.35 −0.45 | 0.04 | 3.75 |
| Fe92 | 2.90 | 1.60 2.38 −0.43 | 0.09 | 4.24 |
| Na68 | 3.04 | −2.98 −0.51 −0.31 | 0.07 | 0.00 |
| O22 | 3.18 | 0.08 3.12 0.65 | 0.06 | 0.11 |
| Na51 | 3.25 | −1.44 0.26 −2.91 | 0.06 | 0.00 |
| Na62 | 3.35 | 1.56 0.26 −2.95 | 0.04 | 0.00 |
| Cu107 | 3.62 | 0.02 −3.15 1.78 | 0.15 | 0.00 |

E_defect − E_perfect = −1083.6515 − (−1075.9429) = −7.709 eV.

The error bar lacks the part for the sampling of k, which wasn't measured. The error bar is √(0.000² + 0.477²), which is rounded to 0.48 eV.

Against the pure elements, E_f = −7.709 + (−3.278) − (−12.238) = 1.25 ± 0.48 eV. It becomes 1.25 + (−2.04) − (−2.88) = 2.09 eV when O-rich and 1.25 + (−0.01) − (0.19) = 1.06 eV when O-poor.

#### The Fe-on-Cu antisite, on site Cu3

##### Charge 0

VASP printed this energy after each step of the relaxation, in eV, and then these last iterations.

```
   1 F= -.10775890E+04 E0= -.10775310E+04  d E =-.115957E+00  mag=    35.9942
   1 F= -.10779739E+04 E0= -.10779158E+04  d E =-.107797E+04  mag=    36.3598
   2 F= -.10781567E+04 E0= -.10781050E+04  d E =-.107816E+04  mag=    36.9454
   3 F= -.10782151E+04 E0= -.10781652E+04  d E =-.107822E+04  mag=    36.8981
   4 F= -.10782892E+04 E0= -.10782385E+04  d E =-.107829E+04  mag=    36.9291
   5 F= -.10783125E+04 E0= -.10782622E+04  d E =-.107831E+04  mag=    36.9582
   6 F= -.10781478E+04 E0= -.10781029E+04  d E =-.107815E+04  mag=    36.9839
   7 F= -.10783364E+04 E0= -.10782877E+04  d E =-.107834E+04  mag=    36.9441
   8 F= -.10783474E+04 E0= -.10782990E+04  d E =-.107835E+04  mag=    36.9439
   9 F= -.10779651E+04 E0= -.10779218E+04  d E =-.107797E+04  mag=    36.9571
  10 F= -.10783537E+04 E0= -.10783056E+04  d E =-.107835E+04  mag=    36.9494
  11 F= -.10783581E+04 E0= -.10783099E+04  d E =-.107836E+04  mag=    36.9465
  12 F= -.10782518E+04 E0= -.10782053E+04  d E =-.107825E+04  mag=    36.9318
   1 F= -.10783581E+04 E0= -.10783095E+04  d E =-.971226E-01  mag=    36.9462

       N       E                     dE             d eps       ncg     rms          rms(c)
...
DAV:  11    -0.107835465572E+04   -0.15553E-02   -0.33988E-02 40590   0.841E-01    0.110E+00
DAV:  12    -0.107835652849E+04   -0.18728E-02   -0.12773E-02 35580   0.465E-01    0.932E-01
DAV:  13    -0.107835685858E+04   -0.33009E-03   -0.68523E-03 34650   0.475E-01    0.388E-01
DAV:  14    -0.107835751759E+04   -0.65901E-03   -0.32775E-03 33960   0.315E-01    0.232E-01
DAV:  15    -0.107835789190E+04   -0.37432E-03   -0.17435E-03 25485   0.204E-01    0.268E-01
DAV:  16    -0.107835805442E+04   -0.16252E-03   -0.80644E-04 21690   0.182E-01
   1 F= -.10783581E+04 E0= -.10783095E+04  d E =-.971226E-01  mag=    36.9462

  free  energy   TOTEN  =     -1078.35805442 eV
  energy  without entropy=    -1078.26093184  energy(sigma->0) =    -1078.30949313
```

It started from PET-MAD's structure, slightly shaken. In 14 steps F fell by 0.77 eV, E0 ended at −1078.3095 eV, and the largest force ended at 0.078 eV/Å. The cell's moment is 36.95 μB, against 39.49 without the defect.

Its atoms are O 1 to 48, Na 49 to 72, Fe 73 to 97 and Cu 98 to 120. These are the relaxed atoms nearest to the defect, and any others that moved far, with the moments that VASP found in their spheres.

| Atom | From the defect (Å) | Offset x, y, z (Å) | Moved (Å) | Moment (μB) |
|---|---|---|---|---|
| Fe85 (the defect's) | 0.00 | 0.00 0.00 0.00 | 0.58 | −3.54 |
| O7 | 1.91 | 0.01 0.76 1.76 | 0.09 | 0.08 |
| O35 | 2.29 | −1.50 1.54 −0.78 | 0.05 | −0.23 |
| O11 | 2.29 | 1.50 1.54 −0.78 | 0.04 | −0.23 |
| Cu101 | 2.52 | 1.71 −0.10 −1.84 | 0.26 | −0.03 |
| Cu113 | 2.52 | −1.73 −0.11 −1.84 | 0.26 | −0.03 |
| Fe78 | 2.54 | 0.00 2.51 0.35 | 0.16 | −3.77 |
| Cu99 | 2.55 | 1.22 −2.23 −0.14 | 0.30 | −0.01 |
| Cu110 | 2.56 | −1.25 −2.23 −0.14 | 0.29 | −0.01 |
| Cu100 | 2.84 | −0.01 −1.83 −2.17 | 0.20 | 0.00 |
| Na51 | 2.99 | 0.01 −1.29 2.69 | 0.08 | 0.00 |
| Cu111 | 3.07 | 2.99 −0.64 0.24 | 0.10 | 0.01 |
| O31 | 3.51 | −3.00 0.74 1.67 | 0.04 | 0.10 |
| Fe89 | 3.54 | −1.50 1.57 2.79 | 0.03 | 4.25 |

These pairs are much closer than any of their kind in the perfect crystal: Fe–Fe at 2.54 Å.

E_defect − E_perfect = −1078.3095 − (−1075.9429) = −2.367 eV.

The error bar lacks the part for the sampling of k, which wasn't measured. The error bar is √(0.000² + 0.021²), which is rounded to 0.02 eV.

Against the pure elements, E_f = −2.367 − (−12.238) + (−10.534) = −0.66 ± 0.02 eV. It becomes −0.66 − (−2.88) + (0.19) = 2.40 eV when O-rich and −0.66 − (0.19) + (0.19) = −0.66 eV when O-poor.

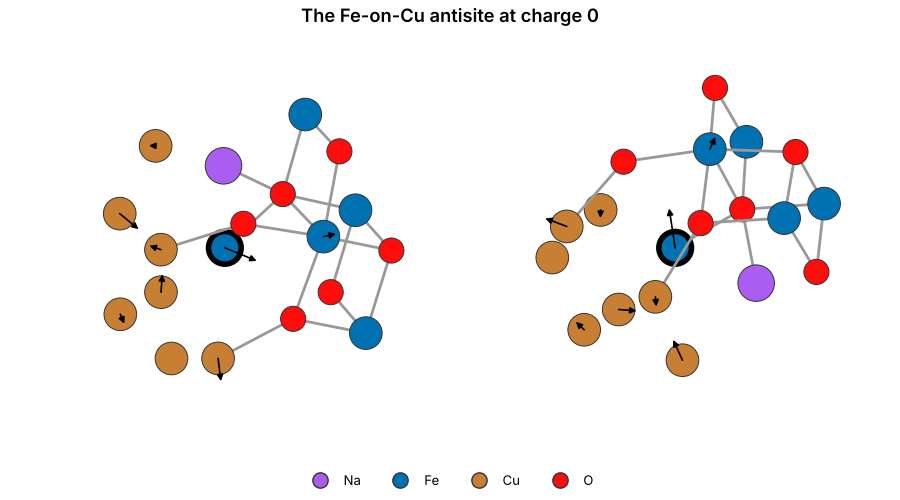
The relaxed atoms within 3.9 Å of the Fe-on-Cu antisite at charge 0, in two views. The defect's own atom has a thick black ring. An arrow starts at an atom's new place and shows the move that brought it there, 2 times enlarged, where that is over 0.1 Å.

#### The Cu vacancy, on site Cu12

##### Charge 0

VASP printed this energy after each step of the relaxation, in eV, and then these last iterations.

```
   1 F= -.10656257E+04 E0= -.10655788E+04  d E =-.937516E-01  mag=    39.6304
   1 F= -.10657662E+04 E0= -.10657202E+04  d E =-.106577E+04  mag=    39.6329
   2 F= -.10657963E+04 E0= -.10657505E+04  d E =-.106580E+04  mag=    39.6293
   3 F= -.10658075E+04 E0= -.10657618E+04  d E =-.106581E+04  mag=    39.6270
   4 F= -.10655496E+04 E0= -.10655042E+04  d E =-.106555E+04  mag=    39.5802
   5 F= -.10658175E+04 E0= -.10657717E+04  d E =-.106582E+04  mag=    39.6120
   6 F= -.10658313E+04 E0= -.10657846E+04  d E =-.106583E+04  mag=    39.5938
   7 F= -.10656427E+04 E0= -.10655949E+04  d E =-.106564E+04  mag=    39.4823
   8 F= -.10658546E+04 E0= -.10658069E+04  d E =-.106585E+04  mag=    39.5692
   9 F= -.10658691E+04 E0= -.10658210E+04  d E =-.106587E+04  mag=    39.5536
  10 F= -.10658765E+04 E0= -.10658284E+04  d E =-.106588E+04  mag=    39.5653
  11 F= -.10658554E+04 E0= -.10658073E+04  d E =-.106586E+04  mag=    39.5431
  12 F= -.10658816E+04 E0= -.10658333E+04  d E =-.106588E+04  mag=    39.5616
  13 F= -.10658728E+04 E0= -.10658244E+04  d E =-.106587E+04  mag=    39.5582
  14 F= -.10657713E+04 E0= -.10657226E+04  d E =-.106577E+04  mag=    39.5474
  15 F= -.10658582E+04 E0= -.10658096E+04  d E =-.106586E+04  mag=    39.5527
  16 F= -.10658732E+04 E0= -.10658246E+04  d E =-.106587E+04  mag=    39.5535
  17 F= -.10656325E+04 E0= -.10655836E+04  d E =-.106563E+04  mag=    39.5651
   1 F= -.10644334E+04 E0= -.10643879E+04  d E =-.909731E-01  mag=    35.7781
   1 F= -.10644662E+04 E0= -.10644212E+04  d E =-.900613E-01  mag=    35.8213
   1 F= -.10658805E+04 E0= -.10658313E+04  d E =-.982943E-01  mag=    39.5786
   1 F= -.10658865E+04 E0= -.10658376E+04  d E =-.106589E+04  mag=    39.5643
   2 F= -.10658866E+04 E0= -.10658379E+04  d E =-.106589E+04  mag=    39.5547
   3 F= -.10656506E+04 E0= -.10656031E+04  d E =-.106565E+04  mag=    39.5300
   4 F= -.10658643E+04 E0= -.10658162E+04  d E =-.106586E+04  mag=    39.5469
   5 F= -.10658838E+04 E0= -.10658356E+04  d E =-.106588E+04  mag=    39.5502
   6 F= -.10658864E+04 E0= -.10658383E+04  d E =-.106589E+04  mag=    39.5584
   7 F= -.10657539E+04 E0= -.10657091E+04  d E =-.106575E+04  mag=    39.6145
   8 F= -.10658792E+04 E0= -.10658322E+04  d E =-.106588E+04  mag=    39.5726
   9 F= -.10658848E+04 E0= -.10658373E+04  d E =-.106588E+04  mag=    39.5640
   1 F= -.10658847E+04 E0= -.10658373E+04  d E =-.947575E-01  mag=    39.5716

       N       E                     dE             d eps       ncg     rms          rms(c)
DAV:   1    -0.106588495481E+04   -0.10659E+04   -0.49162E-04 15744   0.310E-01    0.122E-01
DAV:   2    -0.106588473655E+04    0.21827E-03   -0.68672E-04 17928   0.317E-01    0.887E-02
DAV:   3    -0.106588472698E+04    0.95634E-05   -0.16119E-04 13416   0.577E-02    0.370E-02
DAV:   4    -0.106588471472E+04    0.12264E-04   -0.74842E-05 12944   0.352E-02
   1 F= -.10658847E+04 E0= -.10658373E+04  d E =-.947575E-01  mag=    39.5716

  free  energy   TOTEN  =     -1065.88471472 eV
  energy  without entropy=    -1065.78995722  energy(sigma->0) =    -1065.83733597
```

It started from PET-MAD's structure, slightly shaken. In 31 steps F fell by 0.26 eV, E0 ended at −1065.8373 eV, and the largest force ended at 0.067 eV/Å. The cell's moment is 39.57 μB, against 39.49 without the defect.

Its atoms are O 1 to 48, Na 49 to 72, Fe 73 to 96 and Cu 97 to 119. These are the relaxed atoms nearest to the defect, and any others that moved far, with the moments that VASP found in their spheres.

| Atom | From the defect (Å) | Offset x, y, z (Å) | Moved (Å) | Moment (μB) |
|---|---|---|---|---|
| Cu117 | 2.23 | −1.27 −0.42 1.79 | 0.26 | −0.03 |
| Cu106 | 2.26 | 1.29 −0.43 1.80 | 0.23 | −0.03 |
| O23 | 2.26 | 0.00 2.03 −0.99 | 0.19 | −0.09 |
| Cu118 | 2.31 | −1.28 −1.91 −0.22 | 0.23 | 0.00 |
| Cu107 | 2.33 | 1.32 −1.91 −0.22 | 0.18 | 0.00 |
| Na57 | 2.57 | 1.42 0.62 −2.04 | 0.21 | 0.00 |
| Na69 | 2.57 | −1.43 0.61 −2.04 | 0.21 | 0.00 |
| O43 | 2.69 | −1.50 1.49 1.67 | 0.03 | −0.27 |
| O19 | 2.69 | 1.51 1.48 1.67 | 0.03 | −0.27 |
| Cu119 | 3.00 | −2.99 −0.10 0.08 | 0.13 | −0.01 |
| Cu105 | 3.09 | 0.02 −2.50 1.82 | 0.24 | 0.00 |
| Fe84 | 3.18 | 1.49 2.81 0.15 | 0.02 | −4.27 |
| Fe96 | 3.18 | −1.49 2.81 0.15 | 0.01 | −4.27 |
| Fe82 | 3.58 | 0.00 2.31 2.74 | 0.03 | −4.26 |

E_defect − E_perfect = −1065.8373 − (−1075.9429) = 10.106 eV.

The error bar lacks the part for the sampling of k, which wasn't measured. The error bar is √(0.000² + 0.014²), which is rounded to 0.02 eV.

Against the pure elements, E_f = 10.106 + (−10.534) = −0.43 ± 0.02 eV. It becomes −0.43 + (0.19) = −0.24 eV when O-rich and −0.43 + (0.19) = −0.24 eV when O-poor.

#### The Cu interstitial, from void 2

##### Charge 0

VASP printed this energy after each step of the relaxation, in eV, and then these last iterations.

```
   1 F= -.10858176E+04 E0= -.10857560E+04  d E =-.123073E+00  mag=    39.1662
   1 F= -.10860531E+04 E0= -.10859940E+04  d E =-.108605E+04  mag=    39.1940
   2 F= -.10861069E+04 E0= -.10860486E+04  d E =-.108611E+04  mag=    39.1969
   3 F= -.10861289E+04 E0= -.10860723E+04  d E =-.108613E+04  mag=    39.1497
   4 F= -.10861631E+04 E0= -.10861071E+04  d E =-.108616E+04  mag=    39.0662
   5 F= -.10862038E+04 E0= -.10861542E+04  d E =-.108620E+04  mag=    38.8327
   6 F= -.10862548E+04 E0= -.10862048E+04  d E =-.108625E+04  mag=    38.8484
   7 F= -.10862983E+04 E0= -.10862490E+04  d E =-.108630E+04  mag=    38.8081
   8 F= -.10863190E+04 E0= -.10862709E+04  d E =-.108632E+04  mag=    38.7862
   9 F= -.10863424E+04 E0= -.10862936E+04  d E =-.108634E+04  mag=    38.7978
  10 F= -.10863539E+04 E0= -.10863047E+04  d E =-.108635E+04  mag=    38.8021
  11 F= -.10863604E+04 E0= -.10863106E+04  d E =-.108636E+04  mag=    38.8075
  12 F= -.10863550E+04 E0= -.10863052E+04  d E =-.108635E+04  mag=    38.8210
  13 F= -.10863684E+04 E0= -.10863190E+04  d E =-.108637E+04  mag=    38.8103
  14 F= -.10863612E+04 E0= -.10863132E+04  d E =-.108636E+04  mag=    38.7966
  15 F= -.10863725E+04 E0= -.10863236E+04  d E =-.108637E+04  mag=    38.8015
  16 F= -.10863660E+04 E0= -.10863163E+04  d E =-.108637E+04  mag=    38.8024
  17 F= -.10863293E+04 E0= -.10862791E+04  d E =-.108633E+04  mag=    38.8058
  18 F= -.10863594E+04 E0= -.10863094E+04  d E =-.108636E+04  mag=    38.8030
  19 F= -.10863641E+04 E0= -.10863146E+04  d E =-.108636E+04  mag=    38.7980
  20 F= -.10863433E+04 E0= -.10862957E+04  d E =-.108634E+04  mag=    38.7917
   1 F= -.10863636E+04 E0= -.10863140E+04  d E =-.991877E-01  mag=    38.8042

       N       E                     dE             d eps       ncg     rms          rms(c)
...
DAV:   7    -0.108636154275E+04    0.10669E-01   -0.16341E-01 36180   0.179E+00    0.180E+00
DAV:   8    -0.108636142694E+04    0.11581E-03   -0.84077E-02 39480   0.137E+00    0.118E+00
DAV:   9    -0.108636239029E+04   -0.96334E-03   -0.25636E-02 35445   0.793E-01    0.870E-01
DAV:  10    -0.108636236204E+04    0.28246E-04   -0.14296E-02 36225   0.529E-01    0.461E-01
DAV:  11    -0.108636358624E+04   -0.12242E-02   -0.11799E-02 39525   0.405E-01    0.355E-01
DAV:  12    -0.108636361082E+04   -0.24576E-04   -0.18715E-03 29835   0.186E-01
   1 F= -.10863636E+04 E0= -.10863140E+04  d E =-.991877E-01  mag=    38.8042

  free  energy   TOTEN  =     -1086.36361082 eV
  energy  without entropy=    -1086.26442309  energy(sigma->0) =    -1086.31401695
```

It started from PET-MAD's structure, slightly shaken. In 22 steps F fell by 0.55 eV, E0 ended at −1086.3140 eV, and the largest force ended at 0.063 eV/Å. The cell's moment is 38.80 μB, against 39.49 without the defect.

Its atoms are O 1 to 48, Na 49 to 72, Fe 73 to 96 and Cu 97 to 121. These are the relaxed atoms nearest to the defect, and any others that moved far, with the moments that VASP found in their spheres.

| Atom | From the defect (Å) | Offset x, y, z (Å) | Moved (Å) | Moment (μB) |
|---|---|---|---|---|
| Cu121 (the defect's) | 0.00 | 0.00 0.00 0.00 |  | 0.00 |
| Cu98 | 2.35 | 1.75 0.61 −1.45 | 0.27 | 0.00 |
| Cu110 | 2.36 | −1.77 0.61 −1.42 | 0.25 | 0.00 |
| Cu99 | 2.47 | 0.00 2.27 −0.96 | 0.17 | 0.00 |
| Na51 | 2.58 | 0.00 1.91 1.72 | 0.34 | 0.00 |
| Na53 | 2.66 | −0.03 −1.89 −1.88 | 0.07 | 0.00 |
| Na50 | 2.91 | 1.50 −2.35 0.83 | 0.06 | 0.00 |
| Na62 | 2.91 | −1.52 −2.34 0.82 | 0.05 | 0.00 |
| Cu100 | 3.22 | −0.01 0.85 −3.10 | 0.24 | 0.00 |
| O4 | 3.66 | −0.02 −3.64 −0.34 | 0.06 | 0.28 |
| Na63 | 3.72 | −3.01 1.72 1.37 | 0.14 | 0.00 |
| O7 | 3.76 | −0.01 3.74 0.38 | 0.02 | 0.08 |
| Na65 | 3.96 | 2.98 −1.88 −1.81 | 0.06 | 0.00 |
| Cu111 | 4.16 | 2.99 2.63 −1.21 | 0.27 | −0.01 |

E_defect − E_perfect = −1086.3140 − (−1075.9429) = −10.371 eV.

The error bar lacks the part for the sampling of k, which wasn't measured. The error bar is √(0.000² + 0.015²), which is rounded to 0.02 eV.

Against the pure elements, E_f = −10.371 − (−10.534) = 0.16 ± 0.02 eV. It becomes 0.16 − (0.19) = −0.02 eV when O-rich and 0.16 − (0.19) = −0.02 eV when O-poor.

#### The Cu-on-Na antisite, on site Na5

##### Charge 0

VASP printed this energy after each step of the relaxation, in eV, and then these last iterations.

```
   1 F= -.10818740E+04 E0= -.10818256E+04  d E =-.967351E-01  mag=    39.3425
   1 F= -.10821008E+04 E0= -.10820543E+04  d E =-.108210E+04  mag=    39.4272
   2 F= -.10821329E+04 E0= -.10820869E+04  d E =-.108213E+04  mag=    39.4096
   3 F= -.10821443E+04 E0= -.10820995E+04  d E =-.108214E+04  mag=    39.4282
   4 F= -.10819200E+04 E0= -.10818824E+04  d E =-.108192E+04  mag=    39.4618
   5 F= -.10821436E+04 E0= -.10821012E+04  d E =-.108214E+04  mag=    39.4463
   6 F= -.10821539E+04 E0= -.10821118E+04  d E =-.108215E+04  mag=    39.4423
   7 F= -.10820097E+04 E0= -.10819733E+04  d E =-.108201E+04  mag=    39.4366
   8 F= -.10821684E+04 E0= -.10821281E+04  d E =-.108217E+04  mag=    39.4305
   9 F= -.10821783E+04 E0= -.10821390E+04  d E =-.108218E+04  mag=    39.4313
  10 F= -.10817640E+04 E0= -.10817311E+04  d E =-.108176E+04  mag=    39.4368
  11 F= -.10821741E+04 E0= -.10821358E+04  d E =-.108217E+04  mag=    39.4243
  12 F= -.10821861E+04 E0= -.10821475E+04  d E =-.108219E+04  mag=    39.4238
  13 F= -.10814552E+04 E0= -.10814166E+04  d E =-.108146E+04  mag=    39.3989
  14 F= -.10821814E+04 E0= -.10821436E+04  d E =-.108218E+04  mag=    39.4103
  15 F= -.10821916E+04 E0= -.10821526E+04  d E =-.108219E+04  mag=    39.4160
  16 F= -.10821655E+04 E0= -.10821260E+04  d E =-.108217E+04  mag=    39.4350
  17 F= -.10821973E+04 E0= -.10821581E+04  d E =-.108220E+04  mag=    39.4236
  18 F= -.10821981E+04 E0= -.10821588E+04  d E =-.108220E+04  mag=    39.4282
  19 F= -.10821685E+04 E0= -.10821290E+04  d E =-.108217E+04  mag=    39.4499
  20 F= -.10821936E+04 E0= -.10821545E+04  d E =-.108219E+04  mag=    39.4402
  21 F= -.10821968E+04 E0= -.10821578E+04  d E =-.108220E+04  mag=    39.4416
  22 F= -.10821884E+04 E0= -.10821495E+04  d E =-.108219E+04  mag=    39.4554
  23 F= -.10821853E+04 E0= -.10821465E+04  d E =-.108219E+04  mag=    39.4575
  24 F= -.10819138E+04 E0= -.10818769E+04  d E =-.108191E+04  mag=    39.4756
   1 F= -.10821851E+04 E0= -.10821465E+04  d E =-.772900E-01  mag=    39.4745

       N       E                     dE             d eps       ncg     rms          rms(c)
...
DAV:  19    -0.108218414059E+04   -0.50560E-03   -0.26794E-02 40965   0.140E+00    0.622E-01
DAV:  20    -0.108218514948E+04   -0.10089E-02   -0.14439E-02 36885   0.473E-01    0.538E-01
DAV:  21    -0.108218501650E+04    0.13299E-03   -0.32443E-03 32895   0.252E-01    0.343E-01
DAV:  22    -0.108218517905E+04   -0.16255E-03   -0.32259E-03 33105   0.352E-01    0.230E-01
DAV:  23    -0.108218505335E+04    0.12570E-03   -0.25256E-03 32325   0.462E-01    0.133E-01
DAV:  24    -0.108218513662E+04   -0.83274E-04   -0.86259E-04 19755   0.221E-01
   1 F= -.10821851E+04 E0= -.10821465E+04  d E =-.772900E-01  mag=    39.4745

  free  energy   TOTEN  =     -1082.18513662 eV
  energy  without entropy=    -1082.10784666  energy(sigma->0) =    -1082.14649164
```

It started from PET-MAD's structure, slightly shaken. In 26 steps F fell by 0.31 eV, E0 ended at −1082.1465 eV, and the largest force ended at 0.095 eV/Å. The cell's moment is 39.47 μB, against 39.49 without the defect.

Its atoms are O 1 to 48, Na 49 to 71, Fe 72 to 95 and Cu 96 to 120. These are the relaxed atoms nearest to the defect, and any others that moved far, with the moments that VASP found in their spheres.

| Atom | From the defect (Å) | Offset x, y, z (Å) | Moved (Å) | Moment (μB) |
|---|---|---|---|---|
| Cu96 (the defect's) | 0.00 | 0.00 0.00 0.00 | 0.34 | 0.03 |
| O8 | 2.20 | 1.45 −1.45 −0.80 | 0.08 | 0.27 |
| O32 | 2.21 | −1.47 −1.45 −0.80 | 0.08 | 0.27 |
| Cu110 | 2.45 | −1.27 2.01 0.59 | 0.30 | 0.00 |
| Cu98 | 2.46 | 1.27 2.02 0.60 | 0.28 | 0.00 |
| O4 | 2.69 | −0.01 −2.02 1.78 | 0.04 | 0.29 |
| Na54 | 2.84 | 1.48 0.34 −2.41 | 0.03 | 0.00 |
| Na66 | 2.87 | −1.49 0.35 −2.42 | 0.05 | 0.00 |
| Cu100 | 2.90 | −0.01 2.57 −1.35 | 0.15 | 0.00 |
| Na64 | 3.02 | −3.00 −0.18 0.26 | 0.04 | 0.00 |
| Fe76 | 3.04 | −0.01 −2.37 −1.90 | 0.03 | 4.27 |
| Na50 | 3.18 | 1.43 −0.59 2.78 | 0.20 | 0.00 |
| Na61 | 3.21 | −1.47 −0.60 2.80 | 0.18 | 0.00 |
| Fe74 | 3.30 | 1.48 −2.87 0.68 | 0.03 | 4.27 |

E_defect − E_perfect = −1082.1465 − (−1075.9429) = −6.204 eV.

With the second sampling of k the same atoms gave this.

```
   1 F= -.10821558E+04 E0= -.10821204E+04  d E =-.706805E-01  mag=    39.3528
```

There the difference is −1082.1204 − (−1075.9505) = −6.170 eV, which is the one used, as that mesh is denser. The error bar is √(0.034² + 0.019²), which is rounded to 0.04 eV.

Against the pure elements, E_f = −6.170 + (−3.278) − (−10.534) = 1.09 ± 0.04 eV. It becomes 1.09 + (−2.04) − (0.19) = −1.14 eV when O-rich and 1.09 + (−0.01) − (0.19) = 0.89 eV when O-poor.

#### The Cu-on-Fe antisite, on site Fe8

##### Charge 0

VASP printed this energy after each step of the relaxation, in eV, and then these last iterations.

```
   1 F= -.10716567E+04 E0= -.10716087E+04  d E =-.960316E-01  mag=    35.7653
   1 F= -.10719396E+04 E0= -.10718897E+04  d E =-.107194E+04  mag=    35.6850
   2 F= -.10719810E+04 E0= -.10719308E+04  d E =-.107198E+04  mag=    35.6924
   3 F= -.10719922E+04 E0= -.10719421E+04  d E =-.107199E+04  mag=    35.6978
   4 F= -.10719995E+04 E0= -.10719495E+04  d E =-.107200E+04  mag=    35.6870
   5 F= -.10717607E+04 E0= -.10717120E+04  d E =-.107176E+04  mag=    35.5413
   6 F= -.10720009E+04 E0= -.10719514E+04  d E =-.107200E+04  mag=    35.6482
   7 F= -.10720088E+04 E0= -.10719598E+04  d E =-.107201E+04  mag=    35.6266
   8 F= -.10720207E+04 E0= -.10719724E+04  d E =-.107202E+04  mag=    35.6189
   9 F= -.10719720E+04 E0= -.10719272E+04  d E =-.107197E+04  mag=    35.5382
  10 F= -.10720350E+04 E0= -.10719882E+04  d E =-.107203E+04  mag=    35.5834
  11 F= -.10720383E+04 E0= -.10719931E+04  d E =-.107204E+04  mag=    35.5337
  12 F= -.10720527E+04 E0= -.10720082E+04  d E =-.107205E+04  mag=    35.5170
  13 F= -.10719963E+04 E0= -.10719524E+04  d E =-.107200E+04  mag=    35.4789
  14 F= -.10720698E+04 E0= -.10720241E+04  d E =-.107207E+04  mag=    35.5132
  15 F= -.10720676E+04 E0= -.10720221E+04  d E =-.107207E+04  mag=    35.4830
  16 F= -.10720774E+04 E0= -.10720321E+04  d E =-.107208E+04  mag=    35.4808
  17 F= -.10717688E+04 E0= -.10717263E+04  d E =-.107177E+04  mag=    35.5058
  18 F= -.10720613E+04 E0= -.10720154E+04  d E =-.107206E+04  mag=    35.5058
  19 F= -.10720772E+04 E0= -.10720308E+04  d E =-.107208E+04  mag=    35.5089
  20 F= -.10720585E+04 E0= -.10720125E+04  d E =-.107206E+04  mag=    35.4818
  21 F= -.10720742E+04 E0= -.10720278E+04  d E =-.107207E+04  mag=    35.4987
  22 F= -.10718504E+04 E0= -.10718004E+04  d E =-.107185E+04  mag=    35.6133
  23 F= -.10720701E+04 E0= -.10720226E+04  d E =-.107207E+04  mag=    35.5297
   1 F= -.10720702E+04 E0= -.10720225E+04  d E =-.954308E-01  mag=    35.5139

       N       E                     dE             d eps       ncg     rms          rms(c)
DAV:   1    -0.107207338429E+04   -0.10721E+04   -0.13445E-02 36195   0.915E-01    0.586E-01
DAV:   2    -0.107207124883E+04    0.21355E-02   -0.29546E-02 31590   0.138E+00    0.659E-01
DAV:   3    -0.107207030610E+04    0.94273E-03   -0.63781E-03 27870   0.632E-01    0.154E-01
DAV:   4    -0.107207018337E+04    0.12273E-03   -0.37105E-04 18330   0.902E-02
   1 F= -.10720702E+04 E0= -.10720225E+04  d E =-.954308E-01  mag=    35.5139

  free  energy   TOTEN  =     -1072.07018337 eV
  energy  without entropy=    -1071.97475260  energy(sigma->0) =    -1072.02246798
```

It started from PET-MAD's structure, slightly shaken. In 25 steps F fell by 0.41 eV, E0 ended at −1072.0225 eV, and the largest force ended at 0.135 eV/Å. The cell's moment is 35.52 μB, against 39.49 without the defect.

Its atoms are O 1 to 48, Na 49 to 72, Fe 73 to 95 and Cu 96 to 120. These are the relaxed atoms nearest to the defect, and any others that moved far, with the moments that VASP found in their spheres.

| Atom | From the defect (Å) | Offset x, y, z (Å) | Moved (Å) | Moment (μB) |
|---|---|---|---|---|
| Cu96 (the defect's) | 0.00 | 0.00 0.00 0.00 | 0.03 | 0.57 |
| O46 | 2.04 | −1.52 0.72 1.16 | 0.05 | 0.07 |
| O22 | 2.04 | 1.52 0.72 1.16 | 0.05 | 0.07 |
| O15 | 2.08 | 1.53 −0.85 −1.13 | 0.05 | 0.25 |
| O39 | 2.08 | −1.53 −0.85 −1.13 | 0.05 | 0.25 |
| O14 | 2.23 | 0.00 1.67 −1.48 | 0.22 | 0.25 |
| O23 | 2.50 | 0.00 −1.79 1.74 | 0.29 | −0.20 |
| Fe76 | 2.96 | 1.47 0.78 −2.45 | 0.06 | 4.25 |
| Fe87 | 2.97 | −1.48 0.78 −2.45 | 0.06 | 4.25 |
| Fe91 | 3.00 | −3.00 0.01 0.01 | 0.03 | 4.25 |
| Fe83 | 3.07 | 1.48 −0.67 2.60 | 0.05 | −4.26 |
| Fe95 | 3.07 | −1.48 −0.67 2.60 | 0.05 | −4.26 |
| Na69 | 3.10 | −1.47 −2.73 0.24 | 0.11 | 0.00 |
| Na57 | 3.11 | 1.47 −2.73 0.24 | 0.10 | 0.00 |

E_defect − E_perfect = −1072.0225 − (−1075.9429) = 3.920 eV.

With the second sampling of k the same atoms gave this.

```
   1 F= -.10720807E+04 E0= -.10720458E+04  d E =-.699272E-01  mag=    35.5276
```

There the difference is −1072.0458 − (−1075.9505) = 3.905 eV, which is the one used, as that mesh is denser. The error bar is √(0.016² + 0.013²), which is rounded to 0.02 eV.

Against the pure elements, E_f = 3.905 + (−12.238) − (−10.534) = 2.20 ± 0.02 eV. It becomes 2.20 + (−2.88) − (0.19) = −0.86 eV when O-rich and 2.20 + (0.19) − (0.19) = 2.20 eV when O-poor.

#### The O vacancy, on site O11

##### Charge 0

VASP printed this energy after each step of the relaxation, in eV, and then these last iterations.

```
   1 F= -.10660719E+04 E0= -.10660240E+04  d E =-.959490E-01  mag=    41.2444
   1 F= -.10663842E+04 E0= -.10663379E+04  d E =-.106638E+04  mag=    41.2997
   2 F= -.10664433E+04 E0= -.10663971E+04  d E =-.106644E+04  mag=    41.2828
   3 F= -.10664696E+04 E0= -.10664227E+04  d E =-.106647E+04  mag=    41.3010
   4 F= -.10664829E+04 E0= -.10664356E+04  d E =-.106648E+04  mag=    41.2705
   5 F= -.10664788E+04 E0= -.10664314E+04  d E =-.106648E+04  mag=    41.2430
   6 F= -.10664916E+04 E0= -.10664436E+04  d E =-.106649E+04  mag=    41.2583
   7 F= -.10664957E+04 E0= -.10664478E+04  d E =-.106650E+04  mag=    41.2555
   8 F= -.10660881E+04 E0= -.10660390E+04  d E =-.106609E+04  mag=    41.2023
   9 F= -.10664929E+04 E0= -.10664449E+04  d E =-.106649E+04  mag=    41.2416
  10 F= -.10664973E+04 E0= -.10664492E+04  d E =-.106650E+04  mag=    41.2478
  11 F= -.10662601E+04 E0= -.10662128E+04  d E =-.106626E+04  mag=    41.1599
  12 F= -.10664928E+04 E0= -.10664451E+04  d E =-.106649E+04  mag=    41.2272
  13 F= -.10664996E+04 E0= -.10664518E+04  d E =-.106650E+04  mag=    41.2284
  14 F= -.10664907E+04 E0= -.10664425E+04  d E =-.106649E+04  mag=    41.2257
   1 F= -.10664908E+04 E0= -.10664428E+04  d E =-.961232E-01  mag=    41.2239

       N       E                     dE             d eps       ncg     rms          rms(c)
DAV:   1    -0.106649087990E+04   -0.10665E+04   -0.35903E-04 16170   0.165E-01    0.740E-02
DAV:   2    -0.106649088556E+04   -0.56581E-05   -0.82150E-04 21240   0.154E-01    0.756E-02
DAV:   3    -0.106649086293E+04    0.22628E-04   -0.12576E-04 13410   0.369E-02    0.536E-02
DAV:   4    -0.106649082461E+04    0.38322E-04   -0.60673E-05 13215   0.365E-02
   1 F= -.10664908E+04 E0= -.10664428E+04  d E =-.961232E-01  mag=    41.2239

  free  energy   TOTEN  =     -1066.49082461 eV
  energy  without entropy=    -1066.39470138  energy(sigma->0) =    -1066.44276300
```

It started from PET-MAD's structure, slightly shaken. In 16 steps F fell by 0.42 eV, E0 ended at −1066.4428 eV, and the largest force ended at 0.119 eV/Å. The cell's moment is 41.22 μB, against 39.49 without the defect.

Its atoms are O 1 to 47, Na 48 to 71, Fe 72 to 95 and Cu 96 to 119. These are the relaxed atoms nearest to the defect, and any others that moved far, with the moments that VASP found in their spheres.

| Atom | From the defect (Å) | Offset x, y, z (Å) | Moved (Å) | Moment (μB) |
|---|---|---|---|---|
| Cu100 | 1.56 | −0.01 −1.26 −0.92 | 0.44 | 0.01 |
| Fe73 | 1.95 | 0.01 1.36 −1.40 | 0.06 | −3.74 |
| Fe77 | 2.01 | −1.50 0.76 1.10 | 0.02 | −4.09 |
| Fe89 | 2.02 | 1.51 0.76 1.10 | 0.02 | −4.09 |
| Cu110 | 2.60 | 1.35 −2.03 0.92 | 0.19 | 0.01 |
| Cu98 | 2.62 | −1.36 −2.04 0.92 | 0.19 | 0.01 |
| O10 | 2.65 | −1.50 2.17 −0.27 | 0.09 | −0.23 |
| O6 | 2.66 | 0.01 1.48 2.21 | 0.06 | −0.08 |
| O33 | 2.67 | 1.52 2.17 −0.27 | 0.09 | −0.23 |
| O7 | 2.97 | −1.49 −0.81 2.44 | 0.01 | 0.10 |
| O30 | 2.98 | 1.51 −0.80 2.44 | 0.01 | 0.10 |
| O26 | 2.99 | 1.54 0.57 −2.51 | 0.05 | −0.23 |
| O3 | 3.00 | −1.53 0.57 −2.51 | 0.05 | −0.23 |
| O34 | 3.00 | −3.00 −0.05 0.02 | 0.06 | −0.23 |

E_defect − E_perfect = −1066.4428 − (−1075.9429) = 9.500 eV.

With the second sampling of k the same atoms gave this.

```
   1 F= -.10664638E+04 E0= -.10664216E+04  d E =-.844006E-01  mag=    41.0283
```

There the difference is −1066.4216 − (−1075.9505) = 9.529 eV, which is the one used, as that mesh is denser. The error bar is √(0.029² + 0.015²), which is rounded to 0.03 eV.

Against the pure elements, E_f = 9.529 + (−5.676) = 3.85 ± 0.03 eV. It becomes 3.85 + (−1.35) = 2.50 eV when O-rich and 3.85 + (−3.90) = −0.05 eV when O-poor.

#### The O interstitial, from void 2

##### Charge 0

VASP printed this energy after each step of the relaxation, in eV, and then these last iterations.

```
   1 F= -.10849070E+04 E0= -.10848562E+04  d E =-.101707E+00  mag=    39.1111
   1 F= -.10851259E+04 E0= -.10850762E+04  d E =-.108513E+04  mag=    39.1325
   2 F= -.10851940E+04 E0= -.10851458E+04  d E =-.108519E+04  mag=    39.0977
   3 F= -.10852192E+04 E0= -.10851724E+04  d E =-.108522E+04  mag=    39.0731
   4 F= -.10852443E+04 E0= -.10851986E+04  d E =-.108524E+04  mag=    38.9885
   5 F= -.10852127E+04 E0= -.10851798E+04  d E =-.108521E+04  mag=    38.5690
   6 F= -.10853050E+04 E0= -.10852655E+04  d E =-.108530E+04  mag=    38.7481
   7 F= -.10852916E+04 E0= -.10852583E+04  d E =-.108529E+04  mag=    38.5300
   8 F= -.10853497E+04 E0= -.10853146E+04  d E =-.108535E+04  mag=    38.6318
   9 F= -.10853722E+04 E0= -.10853349E+04  d E =-.108537E+04  mag=    38.5746
  10 F= -.10853929E+04 E0= -.10853589E+04  d E =-.108539E+04  mag=    38.4895
  11 F= -.10854063E+04 E0= -.10853720E+04  d E =-.108541E+04  mag=    38.5041
  12 F= -.10854111E+04 E0= -.10853768E+04  d E =-.108541E+04  mag=    38.5135
  13 F= -.10854254E+04 E0= -.10853915E+04  d E =-.108543E+04  mag=    38.5195
  14 F= -.10854220E+04 E0= -.10853882E+04  d E =-.108542E+04  mag=    38.5304
  15 F= -.10854310E+04 E0= -.10853972E+04  d E =-.108543E+04  mag=    38.5218
  16 F= -.10854301E+04 E0= -.10853965E+04  d E =-.108543E+04  mag=    38.5303
  17 F= -.10854550E+04 E0= -.10854213E+04  d E =-.108546E+04  mag=    38.5311
  18 F= -.10854625E+04 E0= -.10854286E+04  d E =-.108546E+04  mag=    38.5284
  19 F= -.10854651E+04 E0= -.10854311E+04  d E =-.108547E+04  mag=    38.5309
   1 F= -.10854670E+04 E0= -.10854329E+04  d E =-.680455E-01  mag=    38.5109

       N       E                     dE             d eps       ncg     rms          rms(c)
...
DAV:   4    -0.108547691322E+04    0.13756E-01   -0.15734E-02 36900   0.433E-01    0.759E-01
DAV:   5    -0.108546688043E+04    0.10033E-01   -0.28648E-02 40335   0.688E-01    0.446E-01
DAV:   6    -0.108546760896E+04   -0.72853E-03   -0.21645E-02 35055   0.460E-01    0.370E-01
DAV:   7    -0.108546729833E+04    0.31064E-03   -0.36073E-03 34395   0.236E-01    0.284E-01
DAV:   8    -0.108546700606E+04    0.29226E-03   -0.13228E-03 25560   0.104E-01    0.182E-01
DAV:   9    -0.108546695489E+04    0.51171E-04   -0.41234E-04 17940   0.103E-01
   1 F= -.10854670E+04 E0= -.10854329E+04  d E =-.680455E-01  mag=    38.5109

  free  energy   TOTEN  =     -1085.46695489 eV
  energy  without entropy=    -1085.39890937  energy(sigma->0) =    -1085.43293213
```

It started from PET-MAD's structure, slightly shaken. In 21 steps F fell by 0.56 eV, E0 ended at −1085.4329 eV, and the largest force ended at 0.031 eV/Å. The cell's moment is 38.51 μB, against 39.49 without the defect.

Its atoms are O 1 to 49, Na 50 to 73, Fe 74 to 97 and Cu 98 to 121. These are the relaxed atoms nearest to the defect, and any others that moved far, with the moments that VASP found in their spheres.

| Atom | From the defect (Å) | Offset x, y, z (Å) | Moved (Å) | Moment (μB) |
|---|---|---|---|---|
| O49 (the defect's) | 0.00 | 0.00 0.00 0.00 |  | −0.01 |
| Cu99 | 1.97 | 1.33 0.96 −1.10 | 0.30 | 0.00 |
| Cu111 | 1.97 | −1.33 0.96 −1.10 | 0.30 | 0.00 |
| Na54 | 2.27 | 0.01 −1.45 −1.74 | 0.02 | 0.00 |
| Na63 | 2.40 | −1.41 −1.74 0.88 | 0.20 | 0.00 |
| Na51 | 2.40 | 1.42 −1.73 0.88 | 0.21 | 0.00 |
| Na52 | 2.50 | 0.01 2.04 1.45 | 0.14 | 0.00 |
| Cu100 | 3.21 | 0.00 3.00 −1.14 | 0.28 | −0.01 |
| O4 | 3.22 | 0.00 −3.21 −0.23 | 0.03 | 0.29 |
| Cu101 | 3.54 | 0.01 1.48 −3.21 | 0.10 | 0.00 |
| Na66 | 3.75 | 3.01 −1.42 −1.74 | 0.01 | 0.00 |
| Na64 | 4.05 | −3.00 2.14 1.68 | 0.12 | −0.01 |
| Cu112 | 4.12 | 3.00 2.68 −0.88 | 0.14 | 0.00 |
| O7 | 4.17 | 0.01 4.15 0.45 | 0.05 | 0.07 |
| Cu113 | 4.36 | 3.00 1.26 −2.91 | 0.31 | 0.00 |

E_defect − E_perfect = −1085.4329 − (−1075.9429) = −9.490 eV.

The error bar lacks the part for the sampling of k, which wasn't measured. The error bar is √(0.000² + 0.002²), which is rounded to 0.01 eV.

Against the pure elements, E_f = −9.490 − (−5.676) = −3.81 ± 0.01 eV. It becomes −3.81 − (−1.35) = −2.47 eV when O-rich and −3.81 − (−3.90) = 0.08 eV when O-poor.

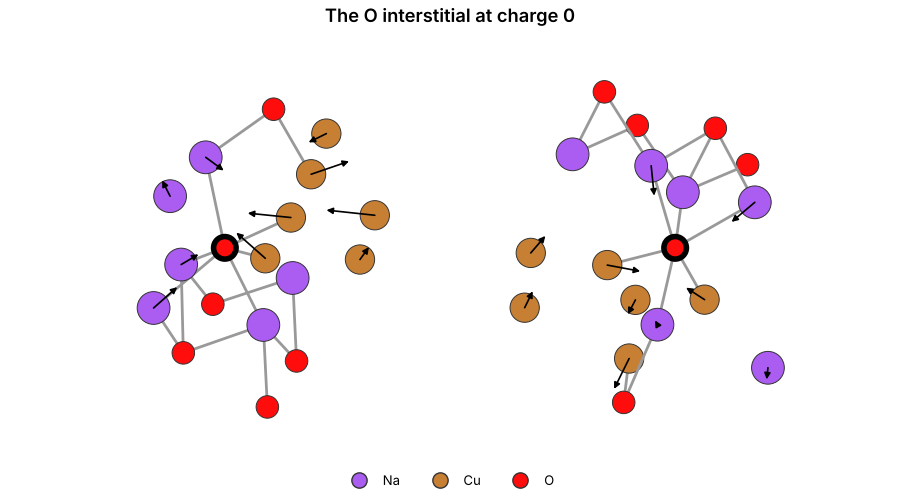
The relaxed atoms within 4.4 Å of the O interstitial at charge 0, in two views. The defect's own atom has a thick black ring. An arrow starts at an atom's new place and shows the move that brought it there, 4 times enlarged, where that is over 0.1 Å.

### All the formation energies

| Defect | O-rich (eV) | O-poor (eV) | Error bar (eV) |
|---|---|---|---|
| Na vacancy | −1.30 | 0.74 | 0.04 |
| Na interstitial | 2.41 | 0.38 | 0.07 |
| Na-on-Fe antisite | −0.77 | 0.26 | 0.01 |
| Na-on-Cu antisite | 1.15 | −0.89 | 0.03 |
| Fe vacancy | 0.28 | 3.34 | 0.10 |
| Fe interstitial | 3.42 | 0.36 | 0.04 |
| Fe-on-Na antisite | 2.09 | 1.06 | 0.48 |
| Fe-on-Cu antisite | 2.40 | −0.66 | 0.02 |
| Cu vacancy | −0.24 | −0.24 | 0.02 |
| Cu interstitial | −0.02 | −0.02 | 0.02 |
| Cu-on-Na antisite | −1.14 | 0.89 | 0.04 |
| Cu-on-Fe antisite | −0.86 | 2.20 | 0.02 |
| O vacancy | 2.50 | −0.05 | 0.03 |
| O interstitial | −2.47 | 0.08 | 0.01 |

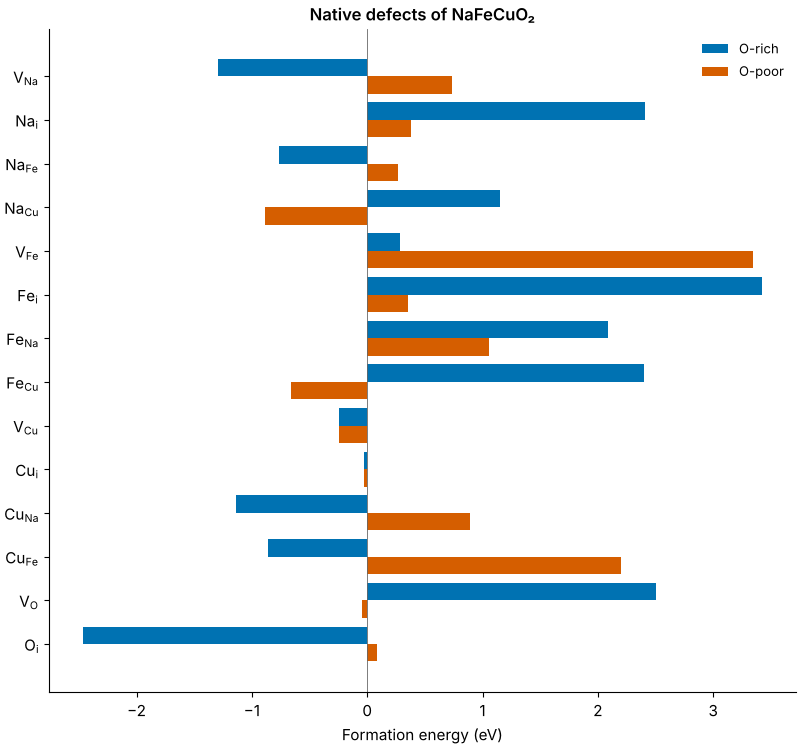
Each defect's formation energy under O-rich and O-poor conditions. V is a vacancy. A subscript i marks an interstitial. A pair of elements is an atom of the first on a site of the second.

### Disorder that keeps the composition

A set of defects that keeps the composition has an energy that depends on no chemical potential. Its members are far apart. In its error bar their changes with k add with their signs.

| Set | Defects | Their E_f against the pure elements (eV) | Sum (eV) | For each defect (eV) |
|---|---|---|---|---|
| Cu Frenkel pair | Cu vacancy, Cu interstitial | (−0.43) + (0.16) | −0.27 ± 0.03 | −0.13 |
| Na–Cu exchange | Na-on-Cu antisite, Cu-on-Na antisite | (−1.08) + (1.09) | 0.01 ± 0.06 | 0.00 |
| O Frenkel pair | O vacancy, O interstitial | (3.85) + (−3.81) | 0.04 ± 0.04 | 0.02 |
| Na Frenkel pair | Na vacancy, Na interstitial | (0.74) + (0.37) | 1.12 ± 0.03 | 0.56 |
| Na–Fe exchange | Na-on-Fe antisite, Fe-on-Na antisite | (0.07) + (1.25) | 1.32 ± 0.48 | 0.66 |
| Schottky set | Cu vacancy, Fe vacancy, Na vacancy, 2 × O vacancy | (−0.43) + (3.16) + (0.74) + 2 × (3.85), with 5 atoms returned to the crystal at −1.485 each | 3.75 ± 0.12 | 0.75 |
| Fe–Cu exchange | Fe-on-Cu antisite, Cu-on-Fe antisite | (−0.66) + (2.20) | 1.54 ± 0.03 | 0.77 |
| Fe Frenkel pair | Fe vacancy, Fe interstitial | (3.16) + (0.55) | 3.70 ± 0.11 | 1.85 |

### Limits

The supercell has 120 atoms, and no larger one was tried. Each kind was calculated on one site, from one start. Clusters and impurities are left out, so the cheapest defect is only that among defects of single atoms. Of the 14 states that count, 1 hadn't finished relaxing. In 4 of the others the energy had nearly stopped falling, but a force of over 0.1 eV/Å was left. The error bars cover the k-points, and the unfinished relaxation, and leave out the cell's size, the functional and any lower minimum that no start found. The filling of the shells with U wasn't controlled, so part of an energy's change with k may be a change of filling. Spin–orbit coupling is left out. The balance between an ion's charges, and so the levels and chemical potentials, depends on U. The ions' moments start with 8 Fe up and 4 Fe down in the cell of 60 atoms, an order taken from the study of its magnetism. A Hubbard term is added, with U − J = 2.7 eV on the d shell of Fe (fitted so that the shell has HSE06's moment), in the crystal and in every phase that holds that element.
